# Simulated properties of K2Na2Ca10Ag3HgCl28, polymorph S68

The nominal charges in K2Na2Ca10Ag3HgCl28 are K +1, Na +1, Ca +2, Ag +1, Hg +1 and Cl -1. A structure search gave the polymorphs and their orderings their names. “The learned potential” is the interatomic potential of that search. These logs supplement a report on the compound, whose other calculations supply the inputs that aren't derived here.

S68, an ordered state, as relaxed in r²SCAN+rVV10 with no U, in fractional coordinates:
P1; a 6.709, b 7.416, c 23.975, α 90.2, β 90.4, γ 90.1
K 0.582 0.549 0.398
K 0.063 0.592 0.737
Na 0.540 0.687 0.638
Na 0.062 0.466 0.500
Ca 0.015 0.063 0.396
Ca 0.031 0.175 0.857
Ca 0.536 0.672 0.854
Ca 0.547 0.656 0.133
Ca 0.034 0.158 0.134
Ca 0.541 0.975 0.275
Ca 0.044 0.482 0.277
Ca 0.486 0.097 0.734
Ca 0.531 0.993 0.998
Ca 0.045 0.495 0.998
Ag 0.571 0.940 0.498
Ag 0.546 0.313 0.563
Ag 0.016 0.198 0.643
Hg 0.021 0.886 0.565
Cl 0.244 0.141 0.504
Cl 0.408 0.638 0.528
Cl 0.898 0.770 0.457
Cl 0.757 0.241 0.466
Cl 0.283 0.415 0.089
Cl 0.294 0.913 0.089
Cl 0.722 0.977 0.898
Cl 0.861 0.489 0.895
Cl 0.378 0.916 0.375
Cl 0.176 0.400 0.380
Cl 0.881 0.506 0.604
Cl 0.667 0.033 0.625
Cl 0.738 0.954 0.176
Cl 0.842 0.453 0.179
Cl 0.354 0.365 0.815
Cl 0.240 0.897 0.817
Cl 0.235 0.198 0.955
Cl 0.341 0.694 0.953
Cl 0.782 0.736 0.043
Cl 0.794 0.238 0.043
Cl 0.228 0.174 0.235
Cl 0.366 0.664 0.235
Cl 0.661 0.759 0.751
Cl 0.857 0.232 0.757
Cl 0.218 0.901 0.673
Cl 0.358 0.374 0.667
Cl 0.868 0.789 0.315
Cl 0.753 0.254 0.317
K has 7 Cl at 2.95–3.45 Å; Na has 6 Cl at 2.70–3.02 Å; Ca has 6 or 7 Cl at 2.68–3.06 Å; Ag has 4 to 6 Cl at 2.60–2.95 Å; Hg has 6 Cl at 2.83–3.30 Å.
By those neighbours, no two K share an anion; the Na polyhedra share corners with one another and form chains; the Ca polyhedra share corners and edges with one another and form sheets; the Ag polyhedra share corners and edges with one another and form sheets; no two Hg share an anion. All the bonds between cations and anions together form a three-dimensional network.

A calculation below may use another cell or other axes, or relax the structure again.

## Charges and bonding of K2Na2Ca10Ag3HgCl28 in polymorph S68

It is one ordered structure, in space group P1.

Bader's analysis divides space at the surfaces across which the electron density has no gradient, so that each nucleus has a basin. The basins were found in the density of all electrons, rebuilt from the projector-augmented waves, with the weights of Yu and Trinkle in critic2. The smooth valence density was then added up in them, since a grid can't resolve the cusps at the nuclei.

The cell has 46 atoms, and these vectors in Å, which fix the axes x, y and z and all fractional coordinates: a₁ = (6.7089, 0.0000, 0.0000); a₂ = (-0.0069, 7.4163, 0.0000); a₃ = (-0.1814, -0.0663, 23.9743). The density is that of r²SCAN+rVV10 in VASP at 600 eV, on a 4×3×1 mesh of k-points, and is tabulated on a grid of 120×128×400 points. No Hubbard U is added. The spins are parallel, as in the relaxation, which need not be the lowest order.

```
       N       E                     dE             d eps       ncg     rms          rms(c)
DAV:   1     0.699414683641E+04    0.69941E+04   -0.19155E+05  7464   0.175E+03
DAV:   2     0.770603480340E+03   -0.62235E+04   -0.60366E+04  9832   0.801E+02
DAV:   3    -0.506272662415E+03   -0.12769E+04   -0.12356E+04 11712   0.381E+02
DAV:   4    -0.651433649369E+03   -0.14516E+03   -0.13919E+03 11416   0.151E+02
DAV:   5    -0.668134003459E+03   -0.16700E+02   -0.16134E+02 11840   0.447E+01
DAV:   6    -0.670907636938E+03   -0.27736E+01   -0.26904E+01 11584   0.150E+01    0.405E+01
DAV:   7    -0.519393476024E+03    0.15151E+03   -0.87889E+01  9816   0.375E+01    0.273E+01
DAV:   8    -0.513215343654E+03    0.61781E+01   -0.18312E+01 12368   0.146E+01    0.244E+01
DAV:   9    -0.509994070462E+03    0.32213E+01   -0.16683E+01 11088   0.136E+01    0.171E+01
DAV:  10    -0.510866613778E+03   -0.87254E+00   -0.66271E+00 11648   0.862E+00    0.615E+00
DAV:  11    -0.510394564152E+03    0.47205E+00   -0.18212E+00 11944   0.577E+00    0.280E+00
DAV:  12    -0.510381323507E+03    0.13241E-01   -0.37647E-01 12120   0.201E+00    0.137E+00
DAV:  13    -0.510374048580E+03    0.72749E-02   -0.23721E-02 11640   0.997E-01    0.759E-01
DAV:  14    -0.510366304726E+03    0.77439E-02   -0.16425E-02 10824   0.604E-01    0.343E-01
DAV:  15    -0.510361871955E+03    0.44328E-02   -0.68256E-03 11232   0.358E-01    0.235E-01
DAV:  16    -0.510358662349E+03    0.32096E-02   -0.53790E-03 11264   0.303E-01    0.159E-01
DAV:  17    -0.510357057089E+03    0.16053E-02   -0.37719E-03 11384   0.274E-01    0.102E-01
DAV:  18    -0.510356581268E+03    0.47582E-03   -0.24644E-03 11848   0.187E-01    0.766E-02
DAV:  19    -0.510356581898E+03   -0.62995E-06   -0.88829E-04  9600   0.958E-02    0.894E-02
DAV:  20    -0.510356561264E+03    0.20634E-04   -0.48364E-05  6712   0.332E-02    0.886E-02
DAV:  21    -0.510356561867E+03   -0.60297E-06   -0.80120E-06  5488   0.164E-02
   1 F= -.51035656E+03 E0= -.51035656E+03  d E =-.240260E-12  mag=     1.0000
```

This is critic2's table, with the atoms in order of atomic number. Volumes are in bohr³, each of 0.14818 Å³. The last column has the valence electrons in each basin, and the columns cp, ncp and mult, which label the sites, aren't used. Nor are Pop and Lap, the sums of the whole density and its Laplacian, which the cusps spoil.

```
* Integrated atomic properties
# Integrable properties 1 to 4
# Id   cp   ncp   Name  Z   mult     Volume            Pop             Lap          electrons
  1    1    1      Na   11  --   6.10455901E+01  1.03473659E+01  3.55380978E-02  6.12498982E+00
  2    2    2      Na   11  --   6.10412632E+01  1.00795252E+01  1.50815569E-02  6.12564914E+00
  3    3    3      Cl   17  --   1.82927346E+02  1.74868128E+01  1.19868525E-02  7.66176952E+00
  4    4    4      Cl   17  --   2.03960476E+02  1.77066885E+01 -4.64712187E-02  7.71171613E+00
  5    5    5      Cl   17  --   1.91812122E+02  1.74170918E+01  2.38555039E-01  7.70372212E+00
  6    6    6      Cl   17  --   1.92711944E+02  1.76500342E+01 -5.15367175E-02  7.73999330E+00
  7    7    7      Cl   17  --   2.33307147E+02  1.77668139E+01 -7.01547423E-03  7.80882702E+00
  8    8    8      Cl   17  --   2.35314453E+02  1.76551209E+01 -1.50378723E-02  7.81106471E+00
  9    9    9      Cl   17  --   2.40999500E+02  1.81199419E+01  5.24229504E-02  7.80831314E+00
  10   10   10     Cl   17  --   2.45184828E+02  1.76578480E+01 -2.15105214E-02  7.81022670E+00
  11   11   11     Cl   17  --   2.24704764E+02  1.79012712E+01  1.07732733E-01  7.79870547E+00
  12   12   12     Cl   17  --   2.26153773E+02  1.87085728E+01 -1.25324132E-01  7.81152295E+00
  13   13   13     Cl   17  --   2.05966266E+02  1.74952234E+01 -1.28923945E-02  7.70758959E+00
  14   14   14     Cl   17  --   1.76336108E+02  1.80051157E+01 -1.52472357E-01  7.67171061E+00
  15   15   15     Cl   17  --   2.31427343E+02  1.74780191E+01 -8.17709264E-02  7.80337718E+00
  16   16   16     Cl   17  --   2.33527835E+02  1.78525641E+01 -1.64938157E-02  7.80397376E+00
  17   17   17     Cl   17  --   2.24876126E+02  1.76438961E+01 -1.02336000E-01  7.81424644E+00
  18   18   18     Cl   17  --   2.20783146E+02  1.79541764E+01  8.54296946E-02  7.80665909E+00
  19   19   19     Cl   17  --   2.31735290E+02  1.79212373E+01 -5.94065940E-02  7.80304076E+00
  20   20   20     Cl   17  --   2.32956209E+02  1.81644055E+01  3.76789566E-02  7.80407526E+00
  21   21   21     Cl   17  --   2.33257103E+02  1.83120562E+01  2.45342794E-03  7.80914264E+00
  22   22   22     Cl   17  --   2.35456593E+02  1.77004911E+01  4.41251549E-04  7.81097907E+00
  23   23   23     Cl   17  --   2.41633640E+02  1.76442244E+01 -1.30548182E-01  7.80990088E+00
  24   24   24     Cl   17  --   2.45225875E+02  1.87478308E+01  3.68235322E-02  7.80901723E+00
  25   25   25     Cl   17  --   2.29468465E+02  1.76152331E+01  8.35194431E-02  7.81598527E+00
  26   26   26     Cl   17  --   2.19359527E+02  1.75458966E+01  1.71298157E-02  7.79007365E+00
  27   27   27     Cl   17  --   1.92398352E+02  1.75184014E+01  6.67396331E-02  7.71147460E+00
  28   28   28     Cl   17  --   1.97089132E+02  1.80776141E+01 -2.48624540E-02  7.74486252E+00
  29   29   29     Cl   17  --   2.24073621E+02  1.95848114E+01 -8.74925880E-02  7.81155747E+00
  30   30   30     Cl   17  --   2.22814303E+02  1.74872769E+01  4.41090887E-02  7.80894891E+00
  31   31   31     K    19  --   1.37142425E+02  1.84460347E+01 -5.82524056E-02  8.14404397E+00
  32   32   32     K    19  --   1.35174150E+02  1.77664718E+01  4.19620792E-02  8.14872873E+00
  33   33   33     Ca   20  --   9.23723393E+01  1.88050164E+01  8.15229237E-02  8.38384955E+00
  34   34   34     Ca   20  --   8.92367690E+01  1.79857930E+01 -1.07821100E-02  8.40104601E+00
  35   35   35     Ca   20  --   9.07625047E+01  1.81029116E+01 -2.60805895E-02  8.39387954E+00
  36   36   36     Ca   20  --   9.12375991E+01  1.82510791E+01  3.68994282E-02  8.38962481E+00
  37   37   37     Ca   20  --   9.16174333E+01  1.81542301E+01  1.45940326E-02  8.38785803E+00
  38   38   38     Ca   20  --   8.93663681E+01  1.98029309E+01 -8.40298236E-02  8.40065026E+00
  39   39   39     Ca   20  --   9.05863441E+01  1.82317924E+01  3.55435015E-02  8.39509122E+00
  40   40   40     Ca   20  --   9.15488774E+01  1.78431174E+01 -2.82017497E-02  8.38855779E+00
  41   41   41     Ca   20  --   9.14864366E+01  1.83420051E+01 -6.35477169E-06  8.38827965E+00
  42   42   42     Ca   20  --   9.14886044E+01  1.78244337E+01 -1.30746572E-02  8.38859845E+00
  43   43   43     Ag   47  --   1.33683698E+02  4.47746402E+01  1.27887648E-01  1.84086551E+01
  44   44   44     Ag   47  --   1.29622288E+02  4.52714678E+01  1.69787887E-02  1.84001926E+01
  45   45   45     Ag   47  --   1.34419722E+02  4.74721842E+01 -7.59596502E-03  1.84088104E+01
  46   46   46     Hg   80  --   1.72362039E+02  7.60750365E+01 -2.78355708E-02  1.95190192E+01
------------------------------------------------------------------------------------------------
  Sum                            8.04965574E+03  9.54394706E+02 -1.14694643E-11  4.05000000E+02
```

critic2 took 20.4 s, reading the grids included, with 16 threads (AMD EPYC).

The basins hold 405.000 of the cell's 405 valence electrons, and fill 1192.84 of its 1192.84 Å³. An atom's charge is the valence count that the calculation gives it, less the electrons N in its basin. Its radius is that of a sphere of the basin's volume.

The moments are sums of VASP's spin density in soft-edged spheres round the atoms, as large as can be without overlapping (radii Hg 1.28 Å). They miss the spin between the spheres, so they can lie below VASP's projected moments.

| Site | Atoms | Fractional position | Valence | N | Charge (e) | Volume (Å³) | Radius (Å) | Moment in a sphere (μB) |
| --- | --- | --- | --- | --- | --- | --- | --- | --- |
| K1 | 1 | 0.582 0.549 0.398 | 9 | 8.144 | +0.856 | 20.32 | 1.69 | 0.00 |
| K2 | 1 | 0.063 0.592 0.737 | 9 | 8.149 | +0.851 | 20.03 | 1.68 | 0.00 |
| Na1 | 1 | 0.540 0.687 0.638 | 7 | 6.125 | +0.875 | 9.05 | 1.29 | 0.00 |
| Na2 | 1 | 0.062 0.466 0.500 | 7 | 6.126 | +0.874 | 9.05 | 1.29 | 0.00 |
| Ca1 | 1 | 0.015 0.063 0.396 | 10 | 8.384 | +1.616 | 13.69 | 1.48 | 0.00 |
| Ca2 | 1 | 0.031 0.175 0.857 | 10 | 8.401 | +1.599 | 13.22 | 1.47 | 0.00 |
| Ca3 | 1 | 0.536 0.672 0.854 | 10 | 8.394 | +1.606 | 13.45 | 1.48 | 0.00 |
| Ca4 | 1 | 0.547 0.656 0.133 | 10 | 8.390 | +1.610 | 13.52 | 1.48 | 0.00 |
| Ca5 | 1 | 0.034 0.158 0.134 | 10 | 8.388 | +1.612 | 13.58 | 1.48 | 0.00 |
| Ca6 | 1 | 0.541 0.975 0.275 | 10 | 8.401 | +1.599 | 13.24 | 1.47 | 0.00 |
| Ca7 | 1 | 0.044 0.482 0.277 | 10 | 8.395 | +1.605 | 13.42 | 1.47 | 0.00 |
| Ca8 | 1 | 0.486 0.097 0.734 | 10 | 8.389 | +1.611 | 13.57 | 1.48 | 0.00 |
| Ca9 | 1 | 0.531 0.993 0.998 | 10 | 8.388 | +1.612 | 13.56 | 1.48 | 0.00 |
| Ca10 | 1 | 0.045 0.495 0.998 | 10 | 8.389 | +1.611 | 13.56 | 1.48 | 0.00 |
| Ag1 | 1 | 0.571 0.940 0.498 | 19 | 18.409 | +0.591 | 19.81 | 1.68 | +0.01 |
| Ag2 | 1 | 0.546 0.313 0.563 | 19 | 18.400 | +0.600 | 19.21 | 1.66 | +0.01 |
| Ag3 | 1 | 0.016 0.198 0.643 | 19 | 18.409 | +0.591 | 19.92 | 1.68 | +0.03 |
| Hg | 1 | 0.021 0.886 0.565 | 20 | 19.519 | +0.481 | 25.54 | 1.83 | +0.31 |
| Cl1 | 1 | 0.244 0.141 0.504 | 7 | 7.662 | -0.662 | 27.11 | 1.86 | +0.08 |
| Cl2 | 1 | 0.408 0.638 0.528 | 7 | 7.712 | -0.712 | 30.22 | 1.93 | +0.02 |
| Cl3 | 1 | 0.898 0.770 0.457 | 7 | 7.704 | -0.704 | 28.42 | 1.89 | +0.08 |
| Cl4 | 1 | 0.757 0.241 0.466 | 7 | 7.740 | -0.740 | 28.56 | 1.90 | 0.00 |
| Cl5 | 1 | 0.283 0.415 0.089 | 7 | 7.809 | -0.809 | 34.57 | 2.02 | 0.00 |
| Cl6 | 1 | 0.294 0.913 0.089 | 7 | 7.811 | -0.811 | 34.87 | 2.03 | 0.00 |
| Cl7 | 1 | 0.722 0.977 0.898 | 7 | 7.808 | -0.808 | 35.71 | 2.04 | 0.00 |
| Cl8 | 1 | 0.861 0.489 0.895 | 7 | 7.810 | -0.810 | 36.33 | 2.05 | 0.00 |
| Cl9 | 1 | 0.378 0.916 0.375 | 7 | 7.799 | -0.799 | 33.30 | 2.00 | 0.00 |
| Cl10 | 1 | 0.176 0.400 0.380 | 7 | 7.811 | -0.811 | 33.51 | 2.00 | 0.00 |
| Cl11 | 1 | 0.881 0.506 0.604 | 7 | 7.708 | -0.708 | 30.52 | 1.94 | +0.04 |
| Cl12 | 1 | 0.667 0.034 0.625 | 7 | 7.672 | -0.672 | 26.13 | 1.84 | +0.06 |
| Cl13 | 1 | 0.738 0.954 0.176 | 7 | 7.803 | -0.803 | 34.29 | 2.02 | 0.00 |
| Cl14 | 1 | 0.842 0.453 0.179 | 7 | 7.804 | -0.804 | 34.61 | 2.02 | 0.00 |
| Cl15 | 1 | 0.354 0.365 0.815 | 7 | 7.814 | -0.814 | 33.32 | 2.00 | 0.00 |
| Cl16 | 1 | 0.240 0.897 0.817 | 7 | 7.807 | -0.807 | 32.72 | 1.98 | 0.00 |
| Cl17 | 1 | 0.235 0.198 0.955 | 7 | 7.803 | -0.803 | 34.34 | 2.02 | 0.00 |
| Cl18 | 1 | 0.341 0.694 0.953 | 7 | 7.804 | -0.804 | 34.52 | 2.02 | 0.00 |
| Cl19 | 1 | 0.782 0.736 0.043 | 7 | 7.809 | -0.809 | 34.57 | 2.02 | 0.00 |
| Cl20 | 1 | 0.794 0.238 0.043 | 7 | 7.811 | -0.811 | 34.89 | 2.03 | 0.00 |
| Cl21 | 1 | 0.228 0.174 0.235 | 7 | 7.810 | -0.810 | 35.81 | 2.04 | 0.00 |
| Cl22 | 1 | 0.366 0.664 0.235 | 7 | 7.809 | -0.809 | 36.34 | 2.05 | 0.00 |
| Cl23 | 1 | 0.661 0.759 0.751 | 7 | 7.816 | -0.816 | 34.00 | 2.01 | 0.00 |
| Cl24 | 1 | 0.857 0.232 0.757 | 7 | 7.790 | -0.790 | 32.51 | 1.98 | 0.00 |
| Cl25 | 1 | 0.218 0.901 0.673 | 7 | 7.712 | -0.712 | 28.51 | 1.90 | +0.07 |
| Cl26 | 1 | 0.358 0.374 0.667 | 7 | 7.745 | -0.745 | 29.21 | 1.91 | 0.00 |
| Cl27 | 1 | 0.868 0.789 0.315 | 7 | 7.812 | -0.812 | 33.20 | 1.99 | 0.00 |
| Cl28 | 1 | 0.753 0.254 0.317 | 7 | 7.809 | -0.809 | 33.02 | 1.99 | 0.00 |

For an error bar the charges were found again in r²SCAN with lighter settings: 500 eV, a 2×2×1 mesh, a grid of 96×108×360 points and no rVV10.

```
* Integrated atomic properties
# Integrable properties 1 to 4
# Id   cp   ncp   Name  Z   mult     Volume            Pop             Lap          electrons
  1    1    1      Na   11  --   6.12507159E+01  1.00884348E+01  6.05821507E-02  6.12429220E+00
  2    2    2      Na   11  --   6.11443991E+01  1.02611568E+01 -1.31833515E-02  6.12433791E+00
  3    3    3      Cl   17  --   1.82389949E+02  1.71795856E+01  7.95524399E-04  7.65852722E+00
  4    4    4      Cl   17  --   2.03688076E+02  1.92892909E+01 -1.45111507E-01  7.70869454E+00
  5    5    5      Cl   17  --   1.91897459E+02  1.75324509E+01  2.36870720E-01  7.70360045E+00
  6    6    6      Cl   17  --   1.92621557E+02  1.84257114E+01 -1.62343709E-01  7.74137194E+00
  7    7    7      Cl   17  --   2.33209204E+02  1.88588813E+01  1.10354696E-01  7.80807981E+00
  8    8    8      Cl   17  --   2.35179018E+02  1.76844598E+01 -4.90556981E-02  7.81029614E+00
  9    9    9      Cl   17  --   2.40880060E+02  1.73948385E+01 -8.98371025E-02  7.80847999E+00
  10   10   10     Cl   17  --   2.45046334E+02  1.75682212E+01  9.56860124E-02  7.81046962E+00
  11   11   11     Cl   17  --   2.24770745E+02  1.83406309E+01 -2.12675021E-02  7.80051821E+00
  12   12   12     Cl   17  --   2.26230076E+02  1.85357916E+01 -2.13488741E-01  7.81321212E+00
  13   13   13     Cl   17  --   2.05467742E+02  1.70777155E+01 -9.96780383E-02  7.69747615E+00
  14   14   14     Cl   17  --   1.76379051E+02  1.78059381E+01  1.03832612E-01  7.67699605E+00
  15   15   15     Cl   17  --   2.31585252E+02  1.77316561E+01  1.17526085E-01  7.80345260E+00
  16   16   16     Cl   17  --   2.33593502E+02  1.82940286E+01 -8.51024510E-02  7.80389174E+00
  17   17   17     Cl   17  --   2.24617486E+02  1.75588989E+01  2.60932548E-01  7.81526186E+00
  18   18   18     Cl   17  --   2.20618762E+02  1.97631352E+01 -2.11068444E-04  7.80751415E+00
  19   19   19     Cl   17  --   2.31889796E+02  1.72622989E+01  4.26639900E-02  7.80309346E+00
  20   20   20     Cl   17  --   2.33035070E+02  1.84310517E+01 -2.92167958E-02  7.80400447E+00
  21   21   21     Cl   17  --   2.33154153E+02  1.73657844E+01 -1.34477597E-02  7.80840819E+00
  22   22   22     Cl   17  --   2.35332364E+02  1.75052546E+01 -2.08547226E-02  7.81023665E+00
  23   23   23     Cl   17  --   2.41507311E+02  1.77538363E+01 -4.49283718E-02  7.81012756E+00
  24   24   24     Cl   17  --   2.45067243E+02  1.80366891E+01 -2.71665596E-02  7.80920275E+00
  25   25   25     Cl   17  --   2.29521994E+02  1.74721221E+01 -3.59418682E-02  7.81762620E+00
  26   26   26     Cl   17  --   2.19402876E+02  1.77499405E+01 -1.00441962E-01  7.79082769E+00
  27   27   27     Cl   17  --   1.92075494E+02  1.75199306E+01 -1.17452938E-01  7.70890132E+00
  28   28   28     Cl   17  --   1.96973416E+02  1.73136726E+01 -5.05896678E-02  7.74678968E+00
  29   29   29     Cl   17  --   2.23843402E+02  1.75011698E+01  3.18719456E-02  7.81259852E+00
  30   30   30     Cl   17  --   2.22593925E+02  1.75108808E+01  3.88910880E-02  7.80974003E+00
  31   31   31     K    19  --   1.37029791E+02  1.82361058E+01  1.30023983E-01  8.14259221E+00
  32   32   32     K    19  --   1.35100232E+02  1.99948354E+01  6.17948051E-02  8.14725289E+00
  33   33   33     Ca   20  --   9.24833666E+01  1.75756447E+01  4.92455719E-02  8.38344581E+00
  34   34   34     Ca   20  --   8.94104798E+01  1.84114883E+01 -1.58546219E-04  8.40159554E+00
  35   35   35     Ca   20  --   9.10536151E+01  1.74338459E+01  1.66761128E-02  8.39479940E+00
  36   36   36     Ca   20  --   9.13735140E+01  1.82104247E+01 -5.62574648E-02  8.38968023E+00
  37   37   37     Ca   20  --   9.17315285E+01  1.93395576E+01 -1.29069556E-02  8.38781225E+00
  38   38   38     Ca   20  --   8.95446850E+01  1.87483761E+01 -6.71355621E-02  8.40129014E+00
  39   39   39     Ca   20  --   9.08954538E+01  1.89623480E+01  1.09679792E-01  8.39611430E+00
  40   40   40     Ca   20  --   9.16946295E+01  1.75824393E+01 -4.67297780E-03  8.38872254E+00
  41   41   41     Ca   20  --   9.15913999E+01  1.85614446E+01 -4.53297272E-02  8.38820557E+00
  42   42   42     Ca   20  --   9.16299909E+01  1.75531095E+01  1.48601039E-03  8.38862176E+00
  43   43   43     Ag   47  --   1.33471560E+02  4.46666034E+01 -1.22151265E-01  1.84057325E+01
  44   44   44     Ag   47  --   1.30079929E+02  4.45936312E+01  1.33035703E-02  1.84019836E+01
  45   45   45     Ag   47  --   1.34510193E+02  4.44927396E+01  6.00044721E-02  1.84083115E+01
  46   46   46     Hg   80  --   1.73088936E+02  7.54416495E+01  8.57106231E-02  1.95258118E+01
------------------------------------------------------------------------------------------------
  Sum                            8.04965574E+03  9.50617701E+02 -1.49219803E-11  4.05000001E+02
```

critic2 took 15.4 s, reading the grids included, with 16 threads (Intel(R) Xeon(R) Processor @ 2.80GHz).

The error bar is the size of the change in each element's mean. It covers the settings, but neither the functional nor the choice of how to divide space.

| Element | First run (e) | Lighter settings (e) | ± |
| --- | --- | --- | --- |
| K | +0.854 | +0.855 | 0.001 |
| Na | +0.875 | +0.876 | 0.001 |
| Ca | +1.608 | +1.608 | 0.000 |
| Ag | +0.594 | +0.595 | 0.001 |
| Hg | +0.481 | +0.474 | 0.007 |
| Cl | -0.779 | -0.779 | 0.000 |

Hirshfeld's rule divides space otherwise. It shares the density at each point among the atoms in proportion to their free, neutral densities, and usually gives smaller charges. Here it was applied to the smooth valence density of the first run.

```
* Integrated atomic properties
# Integrable properties 1 to 4
# Id   cp   ncp   Name  Z   mult     Volume            Pop             Lap          electrons
  1    1    1      Na   11  --   1.38811970E+02  1.10728031E+01  1.57400651E+00  6.84695674E+00
  2    2    2      Na   11  --   1.37865467E+02  1.08076426E+01  1.58719011E+00  6.85018418E+00
  3    3    3      Cl   17  --   1.41864660E+02  1.69914063E+01 -9.43498675E-01  7.16964354E+00
  4    4    4      Cl   17  --   1.52996728E+02  1.72040014E+01 -9.29406456E-01  7.21187854E+00
  5    5    5      Cl   17  --   1.46188976E+02  1.68862496E+01 -1.07566324E+00  7.17730431E+00
  6    6    6      Cl   17  --   1.45495808E+02  1.71027411E+01 -1.07825776E+00  7.19741808E+00
  7    7    7      Cl   17  --   1.58322511E+02  1.70992857E+01 -1.50616448E+00  7.14719114E+00
  8    8    8      Cl   17  --   1.58970208E+02  1.69865916E+01 -1.50895003E+00  7.14828986E+00
  9    9    9      Cl   17  --   1.60532728E+02  1.74446441E+01 -1.53154865E+00  7.14051164E+00
  10   10   10     Cl   17  --   1.61854309E+02  1.69773587E+01 -1.53776081E+00  7.13736117E+00
  11   11   11     Cl   17  --   1.58137075E+02  1.72850052E+01 -1.36860038E+00  7.18915658E+00
  12   12   12     Cl   17  --   1.58001310E+02  1.80718099E+01 -1.41964042E+00  7.18187000E+00
  13   13   13     Cl   17  --   1.54298743E+02  1.69993151E+01 -9.49407980E-01  7.21431816E+00
  14   14   14     Cl   17  --   1.37779713E+02  1.74988127E+01 -9.59582232E-01  7.16917574E+00
  15   15   15     Cl   17  --   1.57870504E+02  1.68175651E+01 -1.48334829E+00  7.14988429E+00
  16   16   16     Cl   17  --   1.58647526E+02  1.71907377E+01 -1.49298969E+00  7.14909942E+00
  17   17   17     Cl   17  --   1.54388425E+02  1.69669838E+01 -1.53420047E+00  7.14526336E+00
  18   18   18     Cl   17  --   1.53359387E+02  1.72889010E+01 -1.50060402E+00  7.14948366E+00
  19   19   19     Cl   17  --   1.58108222E+02  1.72607069E+01 -1.48968821E+00  7.14942241E+00
  20   20   20     Cl   17  --   1.58459890E+02  1.75035391E+01 -1.49425471E+00  7.15007645E+00
  21   21   21     Cl   17  --   1.58262051E+02  1.76447122E+01 -1.51070576E+00  7.14766259E+00
  22   22   22     Cl   17  --   1.59118858E+02  1.70326498E+01 -1.50909627E+00  7.14886880E+00
  23   23   23     Cl   17  --   1.60593416E+02  1.69667799E+01 -1.53171453E+00  7.14000541E+00
  24   24   24     Cl   17  --   1.61896268E+02  1.80689312E+01 -1.54192739E+00  7.13784948E+00
  25   25   25     Cl   17  --   1.58993751E+02  1.69735843E+01 -1.41690589E+00  7.18128334E+00
  26   26   26     Cl   17  --   1.54242093E+02  1.69256540E+01 -1.36400178E+00  7.17658446E+00
  27   27   27     Cl   17  --   1.46892276E+02  1.69954476E+01 -1.06158976E+00  7.19310291E+00
  28   28   28     Cl   17  --   1.47138219E+02  1.75238707E+01 -1.11287993E+00  7.19575437E+00
  29   29   29     Cl   17  --   1.54382202E+02  1.89149388E+01 -1.53514652E+00  7.14951923E+00
  30   30   30     Cl   17  --   1.54027703E+02  1.68179231E+01 -1.50410527E+00  7.14783490E+00
  31   31   31     K    19  --   2.18843199E+02  1.91138932E+01  1.67872271E+00  8.80417336E+00
  32   32   32     K    19  --   2.16399205E+02  1.84338949E+01  1.66048322E+00  8.80834575E+00
  33   33   33     Ca   20  --   2.15625207E+02  2.01648960E+01  3.12466934E+00  9.72926314E+00
  34   34   34     Ca   20  --   2.33988648E+02  1.93197917E+01  2.97222007E+00  9.71989510E+00
  35   35   35     Ca   20  --   2.38081563E+02  1.94259062E+01  2.95863174E+00  9.70198949E+00
  36   36   36     Ca   20  --   2.41598621E+02  1.95766695E+01  2.98845692E+00  9.70216070E+00
  37   37   37     Ca   20  --   2.42645537E+02  1.94791838E+01  2.98715051E+00  9.69984717E+00
  38   38   38     Ca   20  --   2.34994052E+02  2.11376437E+01  2.96894412E+00  9.72009388E+00
  39   39   39     Ca   20  --   2.37909403E+02  1.95563684E+01  2.96743105E+00  9.70463208E+00
  40   40   40     Ca   20  --   2.13009180E+02  1.92057155E+01  3.12891447E+00  9.73646618E+00
  41   41   41     Ca   20  --   2.42398370E+02  1.96676281E+01  2.99278795E+00  9.70098341E+00
  42   42   42     Ca   20  --   2.42006133E+02  1.91489953E+01  2.98898682E+00  9.70022304E+00
  43   43   43     Ag   47  --   1.60987786E+02  4.51357381E+01  3.89749340E-01  1.87669629E+01
  44   44   44     Ag   47  --   1.58289908E+02  4.56439115E+01  4.23374012E-01  1.87697041E+01
  45   45   45     Ag   47  --   1.60779297E+02  4.78249053E+01  3.47110804E-01  1.87585770E+01
  46   46   46     Hg   80  --   1.84598630E+02  7.62389719E+01  1.52809904E-01  1.96837282E+01
------------------------------------------------------------------------------------------------
  Sum                            8.04965574E+03  9.54394706E+02 -1.55842006E-11  4.05000000E+02
```

critic2 took 47.6 s, reading the grids included, with 16 threads (AMD EPYC).

| Element | Valence | Mean N | Hirshfeld charge (e) | Bader charge (e) |
| --- | --- | --- | --- | --- |
| K | 9 | 8.806 | +0.194 | +0.854 |
| Na | 7 | 6.849 | +0.151 | +0.875 |
| Ca | 10 | 9.712 | +0.288 | +1.608 |
| Ag | 19 | 18.765 | +0.235 | +0.594 |
| Hg | 20 | 19.684 | +0.316 | +0.481 |
| Cl | 7 | 7.164 | -0.164 | -0.779 |

The nominal charges are oxidation states that were assumed with the composition, and not calculated, so they need not be this structure's. Against them the mean Bader charges are K +0.85 for +1 (85%), Na +0.87 for +1 (87%), Ca +1.61 for +2 (80%), Ag +0.59 for +1 (59%), Hg +0.48 for +1 (48%) and Cl -0.78 for -1 (78%).

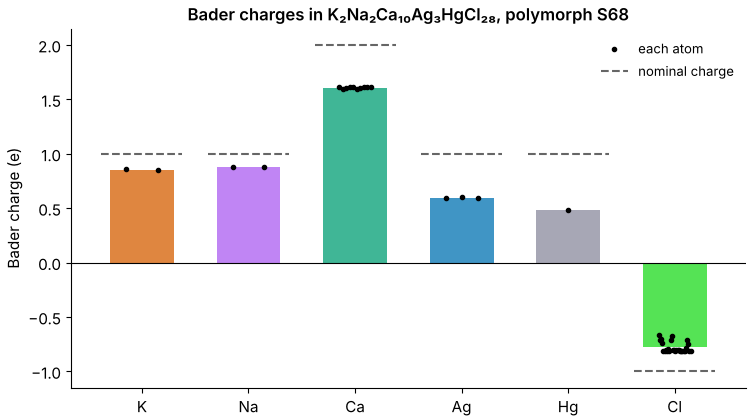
The Bader charge of each atom (dots) and each element's mean (bars), with the assumed nominal charges (dashed).

Neighbours are pairs with no third atom in the sphere that they span, and within 1.2 times either atom's nearest distance, with each distance scaled by the two covalent radii. A contact with under a fifth of the density of the densest one between the same elements is left out, as is one whose line dips twice. Along each pair's straight line the density of all electrons was interpolated, and its least value found. That lies close to the bond critical point of an unbent bond. It is low where closed shells touch, and higher where electrons are shared. Its place divides the distance into two radii.

| Pair | Distance (Å) | In the cell | Least density (e/Å³) | First radius (Å) | Second radius (Å) |
| --- | --- | --- | --- | --- | --- |
| Ag1–Cl2 | 2.599 | 1 | 0.318 | 1.27 | 1.33 |
| Ag3–Cl11 | 2.631 | 1 | 0.300 | 1.29 | 1.34 |
| Ag1–Cl1 | 2.659 | 1 | 0.281 | 1.30 | 1.36 |
| Ag3–Cl12 | 2.667 | 1 | 0.279 | 1.31 | 1.36 |
| Ag1–Cl4 | 2.671 | 1 | 0.274 | 1.31 | 1.36 |
| Ag3–Cl25 | 2.685 | 1 | 0.266 | 1.32 | 1.37 |
| Ag2–Cl12 | 2.687 | 1 | 0.264 | 1.32 | 1.37 |
| Ag3–Cl26 | 2.700 | 1 | 0.260 | 1.32 | 1.38 |
| Ag2–Cl2 | 2.712 | 1 | 0.253 | 1.33 | 1.38 |
| Ag1–Cl3 | 2.725 | 1 | 0.248 | 1.34 | 1.39 |
| Ag2–Cl4 | 2.768 | 1 | 0.223 | 1.36 | 1.41 |
| Ag2–Cl1 | 2.768 | 1 | 0.225 | 1.36 | 1.41 |
| Ag2–Cl11 | 2.836 | 1 | 0.200 | 1.39 | 1.45 |
| Ag2–Cl26 | 2.840 | 1 | 0.196 | 1.39 | 1.45 |
| Ag3–Cl24 | 2.953 | 1 | 0.154 | 1.45 | 1.51 |
| Hg–Cl1 | 2.830 | 1 | 0.238 | 1.42 | 1.42 |
| Hg–Cl3 | 2.847 | 1 | 0.232 | 1.42 | 1.42 |
| Hg–Cl25 | 2.906 | 1 | 0.205 | 1.45 | 1.45 |
| Hg–Cl12 | 2.997 | 1 | 0.174 | 1.50 | 1.50 |
| Ca2–Cl16 | 2.676 | 1 | 0.215 | 1.23 | 1.45 |
| Ca6–Cl9 | 2.679 | 1 | 0.218 | 1.23 | 1.45 |
| Ca7–Cl10 | 2.684 | 1 | 0.216 | 1.23 | 1.45 |
| Ca6–Cl28 | 2.692 | 1 | 0.207 | 1.24 | 1.45 |
| Ca3–Cl23 | 2.696 | 1 | 0.210 | 1.24 | 1.46 |
| Ca2–Cl24 | 2.699 | 1 | 0.207 | 1.24 | 1.46 |
| Ca5–Cl13 | 2.701 | 1 | 0.202 | 1.24 | 1.46 |
| Ca4–Cl14 | 2.706 | 1 | 0.200 | 1.24 | 1.46 |
| Ca9–Cl17 | 2.706 | 1 | 0.199 | 1.24 | 1.46 |
| Ca10–Cl18 | 2.708 | 1 | 0.199 | 1.25 | 1.46 |
| Ca1–Cl9 | 2.715 | 1 | 0.200 | 1.25 | 1.47 |
| Ca2–Cl17 | 2.717 | 1 | 0.197 | 1.25 | 1.47 |
| Ca8–Cl25 | 2.724 | 1 | 0.197 | 1.25 | 1.47 |
| Ca7–Cl27 | 2.725 | 1 | 0.193 | 1.25 | 1.47 |
| Ca7–Cl14 | 2.726 | 1 | 0.193 | 1.25 | 1.47 |
| Ca3–Cl18 | 2.727 | 1 | 0.192 | 1.25 | 1.47 |
| Ca8–Cl24 | 2.727 | 1 | 0.193 | 1.25 | 1.47 |
| Ca2–Cl7 | 2.728 | 1 | 0.189 | 1.25 | 1.47 |
| Ca6–Cl13 | 2.729 | 1 | 0.191 | 1.26 | 1.47 |
| Ca10–Cl19 | 2.729 | 1 | 0.190 | 1.26 | 1.47 |
| Ca4–Cl5 | 2.730 | 1 | 0.189 | 1.26 | 1.47 |
| Ca3–Cl16 | 2.739 | 1 | 0.187 | 1.26 | 1.48 |
| Ca1–Cl3 | 2.740 | 1 | 0.189 | 1.26 | 1.48 |
| Ca6–Cl21 | 2.740 | 1 | 0.184 | 1.26 | 1.48 |
| Ca9–Cl20 | 2.742 | 1 | 0.185 | 1.26 | 1.48 |
| Ca4–Cl22 | 2.743 | 1 | 0.186 | 1.26 | 1.48 |
| Ca5–Cl21 | 2.743 | 1 | 0.186 | 1.26 | 1.48 |
| Ca7–Cl22 | 2.743 | 1 | 0.183 | 1.26 | 1.48 |
| Ca9–Cl7 | 2.743 | 1 | 0.186 | 1.26 | 1.48 |
| Ca3–Cl15 | 2.745 | 1 | 0.184 | 1.26 | 1.48 |
| Ca3–Cl8 | 2.746 | 1 | 0.182 | 1.26 | 1.48 |
| Ca4–Cl13 | 2.746 | 1 | 0.185 | 1.26 | 1.48 |
| Ca5–Cl6 | 2.746 | 1 | 0.183 | 1.26 | 1.48 |
| Ca2–Cl8 | 2.749 | 1 | 0.183 | 1.26 | 1.48 |
| Ca1–Cl10 | 2.751 | 1 | 0.186 | 1.27 | 1.49 |
| Ca6–Cl22 | 2.753 | 1 | 0.181 | 1.27 | 1.49 |
| Ca10–Cl5 | 2.753 | 1 | 0.183 | 1.27 | 1.49 |
| Ca10–Cl17 | 2.753 | 1 | 0.182 | 1.27 | 1.49 |
| Ca8–Cl26 | 2.754 | 1 | 0.185 | 1.27 | 1.49 |
| Ca6–Cl27 | 2.756 | 1 | 0.181 | 1.27 | 1.49 |
| Ca4–Cl19 | 2.758 | 1 | 0.181 | 1.27 | 1.49 |
| Ca5–Cl5 | 2.758 | 1 | 0.179 | 1.27 | 1.49 |
| Ca9–Cl19 | 2.758 | 1 | 0.180 | 1.27 | 1.49 |
| Ca7–Cl28 | 2.759 | 1 | 0.179 | 1.27 | 1.49 |
| Ca10–Cl8 | 2.759 | 1 | 0.179 | 1.27 | 1.49 |
| Ca5–Cl14 | 2.760 | 1 | 0.179 | 1.27 | 1.49 |
| Ca9–Cl6 | 2.762 | 1 | 0.180 | 1.27 | 1.49 |
| Ca9–Cl18 | 2.762 | 1 | 0.178 | 1.27 | 1.49 |
| Ca10–Cl20 | 2.765 | 1 | 0.177 | 1.27 | 1.49 |
| Ca1–Cl4 | 2.766 | 1 | 0.179 | 1.27 | 1.49 |
| Ca4–Cl6 | 2.770 | 1 | 0.175 | 1.27 | 1.50 |
| Ca5–Cl20 | 2.771 | 1 | 0.175 | 1.27 | 1.50 |
| Ca2–Cl15 | 2.777 | 1 | 0.172 | 1.28 | 1.50 |
| Ca3–Cl7 | 2.779 | 1 | 0.171 | 1.28 | 1.50 |
| Ca7–Cl21 | 2.787 | 1 | 0.168 | 1.28 | 1.50 |
| Ca8–Cl23 | 2.797 | 1 | 0.167 | 1.29 | 1.51 |
| Ca8–Cl15 | 2.911 | 1 | 0.126 | 1.31 | 1.60 |
| Ca8–Cl12 | 2.925 | 1 | 0.123 | 1.32 | 1.61 |
| Ca1–Cl28 | 2.940 | 1 | 0.120 | 1.32 | 1.62 |
| Ca1–Cl27 | 2.965 | 1 | 0.112 | 1.33 | 1.63 |
| Ca8–Cl16 | 2.986 | 1 | 0.109 | 1.34 | 1.64 |
| Ca1–Cl1 | 3.057 | 1 | 0.091 | 1.38 | 1.68 |
| Ag3–Hg | 2.966 | 1 | 0.189 | 1.42 | 1.54 |
| Ag1–Hg | 3.431 | 1 | 0.080 | 1.65 | 1.78 |
| Ag1–Ag2 | 3.168 | 1 | 0.105 | 1.58 | 1.58 |
| Na2–Cl1 | 2.703 | 1 | 0.101 | 1.11 | 1.59 |
| Na2–Cl3 | 2.713 | 1 | 0.098 | 1.11 | 1.60 |
| Na1–Cl26 | 2.716 | 1 | 0.098 | 1.11 | 1.60 |
| Na1–Cl12 | 2.721 | 1 | 0.097 | 1.12 | 1.61 |
| Na2–Cl2 | 2.726 | 1 | 0.097 | 1.12 | 1.61 |
| Na2–Cl4 | 2.750 | 1 | 0.092 | 1.13 | 1.62 |
| Na1–Cl11 | 2.773 | 1 | 0.088 | 1.14 | 1.64 |
| Na1–Cl2 | 2.793 | 1 | 0.084 | 1.15 | 1.65 |
| Na2–Cl11 | 2.804 | 1 | 0.082 | 1.15 | 1.65 |
| Na1–Cl25 | 2.815 | 1 | 0.079 | 1.15 | 1.66 |
| Na1–Cl23 | 2.873 | 1 | 0.068 | 1.18 | 1.70 |
| Na2–Cl10 | 3.018 | 1 | 0.049 | 1.21 | 1.81 |
| K2–Cl25 | 2.951 | 1 | 0.119 | 1.39 | 1.56 |
| K1–Cl10 | 2.967 | 1 | 0.114 | 1.39 | 1.57 |
| K2–Cl23 | 2.990 | 1 | 0.109 | 1.41 | 1.58 |
| K1–Cl3 | 3.017 | 1 | 0.103 | 1.42 | 1.60 |
| K1–Cl4 | 3.047 | 1 | 0.097 | 1.43 | 1.61 |
| K2–Cl24 | 3.047 | 1 | 0.097 | 1.43 | 1.61 |
| K2–Cl26 | 3.063 | 1 | 0.095 | 1.44 | 1.62 |
| K1–Cl9 | 3.095 | 1 | 0.087 | 1.45 | 1.64 |
| K1–Cl28 | 3.144 | 1 | 0.078 | 1.48 | 1.67 |
| K2–Cl15 | 3.182 | 1 | 0.074 | 1.50 | 1.69 |
| K2–Cl16 | 3.187 | 1 | 0.071 | 1.50 | 1.69 |
| K1–Cl27 | 3.299 | 1 | 0.058 | 1.55 | 1.75 |
| K1–Cl2 | 3.402 | 1 | 0.046 | 1.56 | 1.84 |
| K2–Cl11 | 3.455 | 1 | 0.042 | 1.59 | 1.87 |
| Na1–Ag2 | 3.307 | 1 | 0.038 | 1.32 | 1.98 |
| Na2–Ag2 | 3.745 | 1 | 0.034 | 1.42 | 2.32 |
| Na1–Ca8 | 3.831 | 1 | 0.034 | 1.42 | 2.41 |
| Na2–Hg | 3.491 | 1 | 0.031 | 1.36 | 2.13 |
| K2–Ag3 | 3.700 | 1 | 0.031 | 1.70 | 2.00 |
| K1–Ag1 | 3.766 | 1 | 0.029 | 1.73 | 2.03 |
| K2–Na1 | 4.062 | 1 | 0.026 | 1.95 | 2.11 |

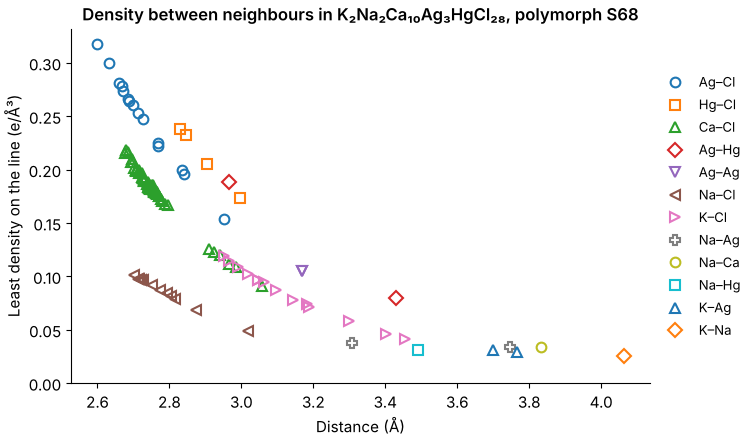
The least electron density on the straight line between each pair of neighbours, against their distance.

This is the density in e/Å³ along the densest contact of each pair of elements, against the share of the way from the first atom to the second.

| Share | Ag–Cl, 2.60 Å | Hg–Cl, 2.83 Å | Ca–Cl, 2.68 Å | Ag–Hg, 2.97 Å | Ag–Ag, 3.17 Å | Na–Cl, 2.70 Å | K–Cl, 2.95 Å | Na–Ag, 3.31 Å | Na–Ca, 3.83 Å | Na–Hg, 3.49 Å | K–Ag, 3.70 Å | K–Na, 4.06 Å |
| --- | --- | --- | --- | --- | --- | --- | --- | --- | --- | --- | --- | --- |
| 0.15 | 17.6 | 20.9 | 6.07 | 14.2 | 12.5 | 7.36 | 4.37 | 3.63 | 1.95 | 2.92 | 3.29 | 2.74 |
| 0.20 | 10.2 | 9.02 | 4.11 | 6.6 | 5.18 | 2.55 | 2.93 | 0.988 | 0.444 | 0.744 | 1.58 | 1.11 |
| 0.25 | 4.72 | 3.83 | 2.24 | 2.64 | 1.93 | 0.888 | 1.59 | 0.285 | 0.118 | 0.204 | 0.631 | 0.39 |
| 0.30 | 2.07 | 1.67 | 1.08 | 1.1 | 0.768 | 0.331 | 0.773 | 0.0959 | 0.0472 | 0.0679 | 0.237 | 0.135 |
| 0.35 | 0.964 | 0.796 | 0.521 | 0.512 | 0.345 | 0.149 | 0.365 | 0.0464 | 0.0349 | 0.0354 | 0.0933 | 0.0543 |
| 0.40 | 0.511 | 0.428 | 0.286 | 0.285 | 0.186 | 0.102 | 0.186 | 0.0376 | 0.0348 | 0.031 | 0.0445 | 0.0313 |
| 0.45 | 0.345 | 0.278 | 0.219 | 0.202 | 0.123 | 0.116 | 0.124 | 0.0419 | 0.0372 | 0.0366 | 0.0316 | 0.0261 |
| 0.50 | 0.32 | 0.238 | 0.243 | 0.191 | 0.105 | 0.168 | 0.127 | 0.0549 | 0.0395 | 0.0508 | 0.0339 | 0.0257 |
| 0.55 | 0.385 | 0.273 | 0.334 | 0.239 | 0.123 | 0.264 | 0.182 | 0.0818 | 0.0415 | 0.0802 | 0.047 | 0.0261 |
| 0.60 | 0.539 | 0.385 | 0.499 | 0.368 | 0.187 | 0.427 | 0.297 | 0.139 | 0.0466 | 0.141 | 0.0776 | 0.0261 |
| 0.65 | 0.799 | 0.599 | 0.763 | 0.664 | 0.347 | 0.69 | 0.506 | 0.27 | 0.0662 | 0.274 | 0.149 | 0.0269 |
| 0.70 | 1.18 | 0.949 | 1.15 | 1.36 | 0.769 | 1.08 | 0.85 | 0.608 | 0.143 | 0.596 | 0.332 | 0.0347 |
| 0.75 | 1.65 | 1.44 | 1.63 | 3.11 | 1.93 | 1.58 | 1.35 | 1.56 | 0.422 | 1.46 | 0.876 | 0.0809 |
| 0.80 | 2.12 | 1.96 | 2.11 | 7.59 | 5.17 | 2.07 | 1.91 | 4.35 | 1.31 | 4.03 | 2.65 | 0.315 |
| 0.85 | 4.45 | 3.25 | 3.97 | 18.2 | 12.5 | 3.83 | 2.9 | 11.3 | 3.5 | 11.5 | 8.25 | 1.48 |

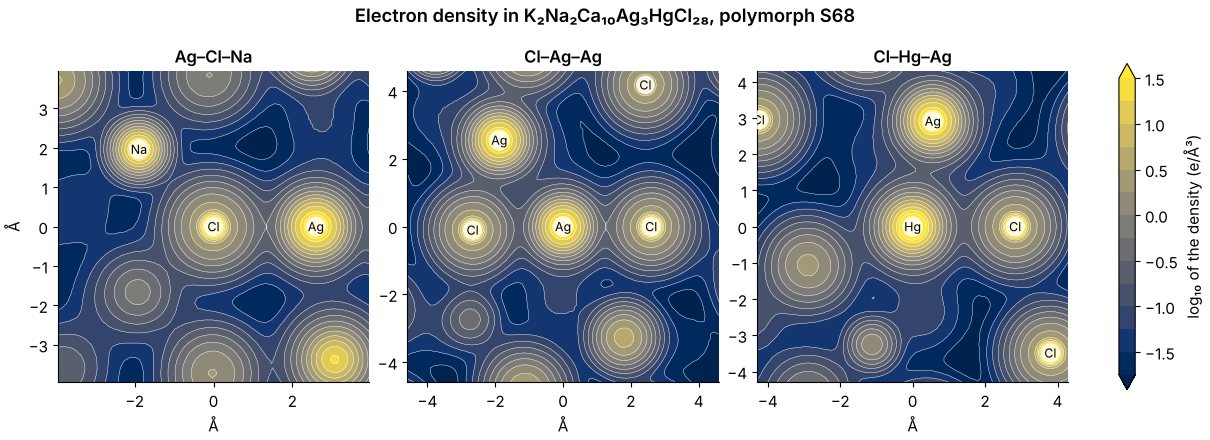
The density of all electrons in planes through Ag–Cl–Na, Cl–Ag–Ag and Cl–Hg–Ag, with contours a quarter of a decade apart. Atoms within 0.35 Å of a plane are labelled.

The electron localisation function, ELF, is near 1 where electrons pair, 0.5 in a uniform gas, and near 0 between closed shells. It was found from the smooth valence orbitals, as the mean of the two spins', on a grid of 40×48×144 points, so it is only qualitative near a nucleus, and means nothing inside the cores. These are its values along the same lines.

| Share | Ag–Cl | Hg–Cl | Ca–Cl | Ag–Hg | Ag–Ag | Na–Cl | K–Cl | Na–Ag | Na–Ca | Na–Hg | K–Ag | K–Na |
| --- | --- | --- | --- | --- | --- | --- | --- | --- | --- | --- | --- | --- |
| 0.25 | 0.59 | 0.54 | 0.86 | 0.52 | 0.47 | 0.34 | 0.87 | 0.21 | 0.05 | 0.16 | 0.80 | 0.70 |
| 0.30 | 0.47 | 0.44 | 0.76 | 0.38 | 0.32 | 0.18 | 0.80 | 0.03 | 0.01 | 0.02 | 0.56 | 0.28 |
| 0.35 | 0.31 | 0.33 | 0.41 | 0.25 | 0.20 | 0.03 | 0.53 | 0.01 | 0.01 | 0.01 | 0.15 | 0.04 |
| 0.40 | 0.16 | 0.23 | 0.12 | 0.16 | 0.12 | 0.02 | 0.15 | 0.01 | 0.02 | 0.01 | 0.02 | 0.01 |
| 0.45 | 0.11 | 0.15 | 0.09 | 0.12 | 0.08 | 0.11 | 0.04 | 0.03 | 0.02 | 0.03 | 0.01 | 0.01 |
| 0.50 | 0.17 | 0.15 | 0.24 | 0.13 | 0.06 | 0.44 | 0.08 | 0.06 | 0.03 | 0.08 | 0.02 | 0.02 |
| 0.55 | 0.40 | 0.30 | 0.58 | 0.21 | 0.08 | 0.74 | 0.37 | 0.08 | 0.02 | 0.14 | 0.05 | 0.02 |
| 0.60 | 0.69 | 0.60 | 0.81 | 0.28 | 0.13 | 0.83 | 0.73 | 0.12 | 0.02 | 0.22 | 0.09 | 0.02 |
| 0.65 | 0.83 | 0.80 | 0.86 | 0.35 | 0.20 | 0.87 | 0.85 | 0.19 | 0.02 | 0.28 | 0.14 | 0.01 |
| 0.70 | 0.86 | 0.86 | 0.88 | 0.42 | 0.32 | 0.89 | 0.89 | 0.29 | 0.10 | 0.34 | 0.22 | 0.01 |
| 0.75 | 0.85 | 0.87 | 0.87 | 0.51 | 0.47 | 0.88 | 0.89 | 0.44 | 0.53 | 0.43 | 0.35 | 0.03 |

| Pair | Mean ELF where the density is least |
| --- | --- |
| Ag–Cl | 0.12 |
| Hg–Cl | 0.13 |
| Ca–Cl | 0.08 |
| Ag–Hg | 0.09 |
| Ag–Ag | 0.06 |
| Na–Cl | 0.02 |
| K–Cl | 0.03 |
| Na–Ag | 0.01 |
| Na–Ca | 0.01 |
| Na–Hg | 0.01 |
| K–Ag | 0.01 |
| K–Na | 0.01 |

Its maxima above 0.6 that lie over 0.45 Å from every nucleus mark bonding pairs, lone pairs, or the closed outer shell of an anion or a cation. One this close to a heavy atom can lie inside its core. In a void with almost no density the function is unreliable. Those over 0.5 Å beyond the nearest atom's covalent radius aren't listed. This is the highest beside each site.

| Nearest site | ELF | Fractional position | Distance (Å) | Next nearest | Its distance (Å) |
| --- | --- | --- | --- | --- | --- |
| Cl25 | 0.90 | 0.125 0.854 0.688 | 0.80 | K2 | 2.32 |
| Cl4 | 0.90 | 0.675 0.292 0.451 | 0.76 | K1 | 2.38 |
| Cl16 | 0.89 | 0.175 0.833 0.799 | 0.78 | K2 | 2.44 |
| Cl23 | 0.89 | 0.775 0.750 0.743 | 0.79 | K2 | 2.27 |
| Cl28 | 0.89 | 0.675 0.312 0.333 | 0.79 | K1 | 2.42 |
| Cl20 | 0.89 | 0.725 0.312 0.056 | 0.79 | Ca10 | 2.89 |
| Cl6 | 0.89 | 0.225 0.854 0.069 | 0.78 | Ca9 | 2.87 |
| Cl19 | 0.89 | 0.850 0.812 0.056 | 0.78 | Ca9 | 2.87 |
| Cl2 | 0.89 | 0.300 0.625 0.514 | 0.80 | Na2 | 2.01 |
| Cl5 | 0.89 | 0.350 0.354 0.069 | 0.79 | Ca10 | 2.86 |
| Cl10 | 0.89 | 0.275 0.438 0.396 | 0.81 | K1 | 2.22 |
| Cl3 | 0.89 | 0.950 0.854 0.444 | 0.78 | Ca1 | 1.99 |
| Cl26 | 0.89 | 0.425 0.312 0.688 | 0.81 | Ca8 | 2.00 |
| Cl24 | 0.89 | 0.850 0.333 0.750 | 0.77 | K2 | 2.41 |
| Cl11 | 0.89 | 0.950 0.500 0.576 | 0.82 | Na2 | 2.00 |
| Cl9 | 0.89 | 0.375 0.812 0.382 | 0.78 | K1 | 2.43 |
| Cl12 | 0.89 | 0.625 0.938 0.618 | 0.78 | Na1 | 2.00 |
| Cl1 | 0.89 | 0.200 0.125 0.472 | 0.82 | Ca1 | 2.25 |
| Cl27 | 0.89 | 0.925 0.833 0.340 | 0.79 | Ca1 | 2.23 |
| Cl15 | 0.89 | 0.425 0.292 0.799 | 0.82 | Ca8 | 2.15 |
| Cl8 | 0.89 | 0.925 0.562 0.882 | 0.77 | Ca3 | 2.81 |
| Cl22 | 0.89 | 0.425 0.625 0.208 | 0.82 | Ca4 | 2.00 |
| Cl18 | 0.89 | 0.375 0.792 0.965 | 0.81 | Ca9 | 1.98 |
| Cl13 | 0.89 | 0.700 0.979 0.208 | 0.83 | Ca6 | 1.94 |
| Cl21 | 0.89 | 0.200 0.271 0.250 | 0.82 | Ca7 | 1.99 |
| Cl17 | 0.89 | 0.175 0.271 0.972 | 0.79 | Ca10 | 1.98 |
| Cl14 | 0.89 | 0.900 0.375 0.160 | 0.83 | Ca5 | 1.95 |
| Cl7 | 0.89 | 0.675 0.896 0.882 | 0.77 | Ca3 | 2.01 |
| K2 | 0.88 | 0.000 0.604 0.715 | 0.67 | Cl23 | 2.69 |
| K1 | 0.88 | 0.675 0.521 0.403 | 0.67 | Cl4 | 2.64 |
| Ca1 | 0.87 | 0.075 0.062 0.417 | 0.64 | Cl1 | 2.44 |
| Ca8 | 0.87 | 0.525 0.062 0.715 | 0.58 | Cl12 | 2.37 |
| Ca4 | 0.87 | 0.600 0.708 0.146 | 0.60 | Cl13 | 2.17 |
| Ca5 | 0.87 | 0.975 0.208 0.146 | 0.62 | Cl14 | 2.17 |
| Ca7 | 0.87 | 0.975 0.458 0.292 | 0.61 | Cl28 | 2.21 |
| Ca9 | 0.87 | 0.475 0.938 0.986 | 0.62 | Cl18 | 2.16 |
| Ca3 | 0.87 | 0.450 0.667 0.847 | 0.60 | Cl16 | 2.33 |
| Ca10 | 0.87 | 0.100 0.438 0.993 | 0.58 | Cl17 | 2.19 |
| Ca2 | 0.87 | 0.100 0.208 0.847 | 0.58 | Cl15 | 2.20 |
| Ca6 | 0.87 | 0.575 0.021 0.257 | 0.60 | Cl13 | 2.28 |
| Ag2 | 0.63 | 0.575 0.250 0.569 | 0.53 | Cl12 | 2.18 |
| Ag3 | 0.63 | 0.950 0.167 0.639 | 0.51 | Cl12 | 2.16 |
| Ag1 | 0.62 | 0.550 0.875 0.507 | 0.55 | Cl2 | 2.07 |

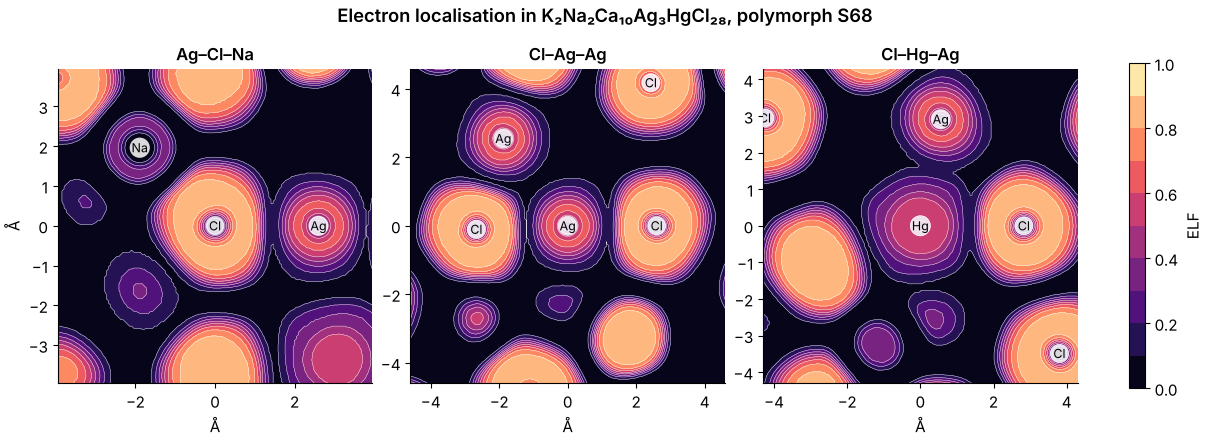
The electron localisation function of the valence electrons in planes through Ag–Cl–Na, Cl–Ag–Ag and Cl–Hg–Ag. Atoms within 0.35 Å of a plane are labelled, and values inside their cores mean nothing. Any specks or ragged edges where the density is low are numerical noise.

VASP averages an electron's electrostatic energy in the smooth density over a small sphere round each nucleus. Between atoms of one element, a lower energy tends to bind the core electrons more tightly. It isn't a core level, which also feels exchange and correlation, and the true shape of the atom's own shells inside its sphere. So calculated core levels can split by more or less. These are VASP's values in eV, with the atoms in order of atomic number.

```
 average (electrostatic) potential at core
       1 -50.4055       2 -50.3777       3-150.5514       4-150.4051       5-150.5722
       6-150.3939       7-150.7650       8-150.7499       9-150.7566      10-150.8304
      11-150.2675      12-150.3000      13-150.3473      14-150.6220      15-150.6472
      16-150.6724      17-150.6871      18-150.6044      19-150.6904      20-150.6943
      21-150.7665      22-150.7512      23-150.7070      24-150.7565      25-150.3803
      26-150.4915      27-150.4242      28-150.3614      29-150.5354      30-150.5851
      31 -82.7116      32 -82.7203      33-101.0326      34-100.9656      35-101.0892
      36-101.1694      37-101.1837      38-100.8736      39-100.9997      40-101.0208
      41-101.1959      42-101.2091      43 -95.1495      44 -94.9708      45 -95.2869
      46 -97.0151
```

| Site | Energy at the core (eV) | Below the element's mean (eV) | Madelung potential of the Bader charges (V) | Of the nominal charges (V) |
| --- | --- | --- | --- | --- |
| K1 | -82.712 | 0.00 | -7.64 | -9.58 |
| K2 | -82.720 | 0.00 | -7.33 | -9.02 |
| Na1 | -50.406 | +0.01 | -8.56 | -10.33 |
| Na2 | -50.378 | -0.01 | -8.76 | -10.70 |
| Ca1 | -101.033 | -0.04 | -12.86 | -16.37 |
| Ca2 | -100.966 | -0.11 | -12.31 | -15.40 |
| Ca3 | -101.089 | +0.02 | -12.35 | -15.43 |
| Ca4 | -101.169 | +0.10 | -12.30 | -15.23 |
| Ca5 | -101.184 | +0.11 | -12.32 | -15.23 |
| Ca6 | -100.874 | -0.20 | -12.54 | -15.82 |
| Ca7 | -101.000 | -0.07 | -12.55 | -15.84 |
| Ca8 | -101.021 | -0.05 | -12.62 | -15.95 |
| Ca9 | -101.196 | +0.12 | -12.26 | -15.12 |
| Ca10 | -101.209 | +0.14 | -12.24 | -15.11 |
| Ag1 | -95.150 | +0.01 | -6.76 | -9.86 |
| Ag2 | -94.971 | -0.16 | -6.93 | -10.16 |
| Ag3 | -95.287 | +0.15 | -6.50 | -9.36 |
| Hg | -97.015 | 0.00 | -5.27 | -8.56 |
| Cl1 | -150.551 | -0.03 | +4.67 | +7.71 |
| Cl2 | -150.405 | -0.18 | +4.87 | +7.20 |
| Cl3 | -150.572 | -0.01 | +5.53 | +7.87 |
| Cl4 | -150.394 | -0.19 | +5.80 | +7.92 |
| Cl5 | -150.765 | +0.18 | +8.05 | +10.04 |
| Cl6 | -150.750 | +0.17 | +8.04 | +10.00 |
| Cl7 | -150.757 | +0.17 | +8.09 | +10.05 |
| Cl8 | -150.830 | +0.25 | +8.11 | +10.05 |
| Cl9 | -150.268 | -0.32 | +6.70 | +8.15 |
| Cl10 | -150.300 | -0.28 | +6.97 | +8.02 |
| Cl11 | -150.347 | -0.24 | +4.85 | +7.36 |
| Cl12 | -150.622 | +0.04 | +5.19 | +8.47 |
| Cl13 | -150.647 | +0.06 | +7.95 | +9.90 |
| Cl14 | -150.672 | +0.09 | +7.94 | +9.85 |
| Cl15 | -150.687 | +0.10 | +7.90 | +9.61 |
| Cl16 | -150.604 | +0.02 | +7.80 | +9.51 |
| Cl17 | -150.690 | +0.11 | +8.06 | +10.09 |
| Cl18 | -150.694 | +0.11 | +8.02 | +10.02 |
| Cl19 | -150.767 | +0.18 | +8.07 | +10.07 |
| Cl20 | -150.751 | +0.17 | +8.04 | +10.03 |
| Cl21 | -150.707 | +0.12 | +7.95 | +9.76 |
| Cl22 | -150.756 | +0.17 | +7.93 | +9.73 |
| Cl23 | -150.380 | -0.20 | +7.28 | +8.59 |
| Cl24 | -150.492 | -0.09 | +7.09 | +8.97 |
| Cl25 | -150.424 | -0.16 | +5.68 | +8.15 |
| Cl26 | -150.361 | -0.22 | +5.89 | +8.01 |
| Cl27 | -150.535 | -0.05 | +7.49 | +8.93 |
| Cl28 | -150.585 | 0.00 | +7.65 | +9.16 |

The Madelung potentials are Ewald sums over point charges at the other nuclei. A higher one binds electrons more tightly, but it leaves out the atom's own charge and the shapes of its neighbours, so it need not follow small shifts. Their energy, E = ½ Σ qV, is -4.32 eV per atom with the Bader charges and -6.98 with the nominal ones.

## Thermal conductivity of the lattice of polymorph S68

The phonons here are calculated in the learned interatomic potential that was used for the structure search.

Phonons carry heat in two ways. Each mode travels as a particle until it is scattered, which gives κ = Σ c·v·v·τ/V from its heat capacity c, group velocity v and lifetime τ. Where branches lie closer together than their widths, heat also passes between them like a wave. That second part, the coherence, comes from the terms of the Green–Kubo formula that join two different branches at one wave vector, each weighted by a Lorentzian of their difference in frequency with the sum of their widths. It is negligible in simple crystals, but its share grows with temperature, and it can dominate in large or soft cells. Both need the modes' widths, and so the cubic part of the energy.

### Polymorph S68

The structure (46 atoms in the primitive cell) is at rest in the potential, and its harmonic constants come from a supercell of 1702 atoms.

#### How anharmonic it is

Six supercells were drawn at each temperature from the harmonic phonons' own distribution of displacements, with zero-point motion and without modes under 0.3 THz. The measure is the rms of the force that the harmonic constants miss, over the rms of the whole force. The test's supercell is smaller than the phonons', and has harmonic constants of its own. Perturbation theory is taken here to be rough where that passes 0.4.

| T (K) | All atoms | Na | Cl | K | Ca | Ag | Hg |
| --- | --- | --- | --- | --- | --- | --- | --- |
| 100 | 0.240 | 0.285 | 0.227 | 0.239 | 0.213 | 0.420 | 0.452 |
| 300 | 0.463 | 0.520 | 0.399 | 0.403 | 0.363 | 0.725 | 0.827 |
| 600 | 0.650 | 0.630 | 0.606 | 0.580 | 0.540 | 0.867 | 0.890 |

#### Third-order force constants

Each atom of the primitive cell was moved by ±0.03 Å along each axis, together with each atom within 6.70 Å of it, in a supercell of 184 atoms. That took 80,208 supercells. From the force F on a third atom, Φ = −[F(+,+) − F(+,−) − F(−,+) + F(−,−)]/(4h²), where h is the step. The constants were kept for the 55,126 ordered sets of three atoms, the first in the primitive cell, that all lie within that range of one another. They should not depend on the order of the three, and averaging over the orders changed them by 2.65%. They should also sum to zero over any one atom, since moving the whole crystal costs nothing. The cut-off breaks that rule slightly, and restoring it changed them by 0.97%.

#### Widths

A mode decays into two others, or merges with one, at a rate given by the golden rule, and its width is that rate over 2π. The sum runs over a mesh of 147 wave vectors, of which 74 are distinct, with tetrahedra for the conservation of energy. Natural isotopes add a width that doesn't depend on temperature. Widths here are full widths in THz, and a lifetime is τ = 1/(2π × width). These are the optical modes at Γ. The rule fails for a mode that is wider than its frequency, and overstates the isotopes' width in a flat branch. No separate long-range electric term is added to the phonons, so the splitting of longitudinal from transverse optical modes is missing at Γ and rough near it.

| Mode | THz | Width at 100 K | 300 K | 600 K | From isotopes | Lifetime at 300 K (ps) |
| --- | --- | --- | --- | --- | --- | --- |
| 4 | 0.50 | 0.0767 | 0.2419 | 0.4863 | 0.0000 | 0.658 |
| 5 | 0.64 | 0.0284 | 0.0902 | 0.1814 | 0.0001 | 1.76 |
| 6 | 0.72 | 0.0478 | 0.1516 | 0.3051 | 0.0000 | 1.05 |
| 7 | 0.79 | 0.0223 | 0.0732 | 0.1479 | 0.0000 | 2.17 |
| 8 | 0.89 | 0.0476 | 0.1527 | 0.3077 | 0.0001 | 1.04 |
| 9 | 0.97 | 0.0356 | 0.1163 | 0.2347 | 0.0000 | 1.37 |
| 10 | 1.00 | 0.0510 | 0.1645 | 0.3316 | 0.0000 | 0.967 |
| 11 | 1.04 | 0.0380 | 0.1251 | 0.2528 | 0.0001 | 1.27 |
| 12 | 1.10 | 0.0382 | 0.1254 | 0.2532 | 0.0002 | 1.27 |
| 13 | 1.20 | 0.0477 | 0.1518 | 0.3056 | 0.0001 | 1.05 |
| 14 | 1.31 | 0.0857 | 0.2737 | 0.5512 | 0.0003 | 0.581 |
| 15 | 1.40 | 0.0412 | 0.1361 | 0.2751 | 0.0003 | 1.17 |
| 16 | 1.41 | 0.0558 | 0.1833 | 0.3702 | 0.0003 | 0.867 |
| 17 | 1.50 | 0.0461 | 0.1508 | 0.3044 | 0.0003 | 1.05 |
| 18 | 1.54 | 0.0856 | 0.2682 | 0.5390 | 0.0006 | 0.592 |
| 19 | 1.56 | 0.0554 | 0.1794 | 0.3618 | 0.0005 | 0.885 |
| 20 | 1.65 | 0.0740 | 0.2327 | 0.4679 | 0.0005 | 0.682 |
| 21 | 1.73 | 0.0424 | 0.1393 | 0.2814 | 0.0008 | 1.14 |
| 22 | 1.74 | 0.0532 | 0.1730 | 0.3489 | 0.0005 | 0.917 |
| 23 | 1.86 | 0.0828 | 0.2633 | 0.5301 | 0.0006 | 0.603 |
| 24 | 1.92 | 0.0653 | 0.2085 | 0.4198 | 0.0011 | 0.759 |
| 25 | 1.97 | 0.1359 | 0.4335 | 0.8728 | 0.0012 | 0.366 |
| 26 | 1.98 | 0.1069 | 0.3414 | 0.6876 | 0.0009 | 0.465 |
| 27 | 2.08 | 0.0816 | 0.2625 | 0.5291 | 0.0011 | 0.604 |
| 28 | 2.16 | 0.0491 | 0.1595 | 0.3218 | 0.0010 | 0.992 |
| 29 | 2.21 | 0.0705 | 0.2266 | 0.4567 | 0.0009 | 0.700 |
| 30 | 2.24 | 0.1094 | 0.3583 | 0.7236 | 0.0008 | 0.443 |
| 31 | 2.27 | 0.0691 | 0.2286 | 0.4623 | 0.0017 | 0.691 |
| 32 | 2.32 | 0.1234 | 0.3882 | 0.7805 | 0.0011 | 0.409 |
| 33 | 2.37 | 0.1141 | 0.3756 | 0.7590 | 0.0014 | 0.422 |
| 34 | 2.45 | 0.1564 | 0.4892 | 0.9832 | 0.0011 | 0.325 |
| 35 | 2.49 | 0.0580 | 0.1896 | 0.3830 | 0.0017 | 0.832 |
| 36 | 2.55 | 0.1184 | 0.3891 | 0.7860 | 0.0014 | 0.408 |
| 37 | 2.59 | 0.0975 | 0.3148 | 0.6349 | 0.0021 | 0.502 |
| 38 | 2.61 | 0.1010 | 0.3266 | 0.6587 | 0.0015 | 0.485 |
| 39 | 2.64 | 0.1167 | 0.3809 | 0.7689 | 0.0013 | 0.416 |
| 40 | 2.70 | 0.1126 | 0.3578 | 0.7205 | 0.0019 | 0.442 |
| 41 | 2.71 | 0.0808 | 0.2618 | 0.5283 | 0.0015 | 0.604 |
| 42 | 2.80 | 0.0478 | 0.1564 | 0.3159 | 0.0019 | 1.01 |
| 43 | 2.82 | 0.1585 | 0.5094 | 1.0267 | 0.0017 | 0.311 |
| 44 | 2.89 | 0.0666 | 0.2157 | 0.4354 | 0.0023 | 0.730 |
| 45 | 2.90 | 0.0836 | 0.2690 | 0.5425 | 0.0013 | 0.589 |
| 46 | 2.98 | 0.1100 | 0.3536 | 0.7128 | 0.0024 | 0.447 |
| 47 | 3.00 | 0.0908 | 0.2865 | 0.5766 | 0.0014 | 0.553 |
| 48 | 3.05 | 0.0701 | 0.2296 | 0.4637 | 0.0017 | 0.688 |
| 49 | 3.07 | 0.1072 | 0.3495 | 0.7056 | 0.0015 | 0.453 |
| 50 | 3.09 | 0.0877 | 0.2827 | 0.5702 | 0.0020 | 0.559 |
| 51 | 3.15 | 0.0788 | 0.2551 | 0.5146 | 0.0016 | 0.620 |
| 52 | 3.17 | 0.0615 | 0.1942 | 0.3910 | 0.0029 | 0.807 |
| 53 | 3.21 | 0.1167 | 0.3661 | 0.7361 | 0.0012 | 0.433 |
| 54 | 3.29 | 0.1575 | 0.4917 | 0.9880 | 0.0015 | 0.323 |
| 55 | 3.32 | 0.0814 | 0.2572 | 0.5178 | 0.0015 | 0.615 |
| 56 | 3.38 | 0.0869 | 0.2782 | 0.5607 | 0.0015 | 0.569 |
| 57 | 3.41 | 0.0786 | 0.2509 | 0.5056 | 0.0020 | 0.629 |
| 58 | 3.44 | 0.0699 | 0.2235 | 0.4505 | 0.0015 | 0.707 |
| 59 | 3.50 | 0.0905 | 0.2859 | 0.5756 | 0.0014 | 0.554 |
| 60 | 3.54 | 0.0986 | 0.3144 | 0.6335 | 0.0017 | 0.503 |
| 61 | 3.66 | 0.1080 | 0.3380 | 0.6796 | 0.0019 | 0.468 |
| 62 | 3.72 | 0.1072 | 0.3350 | 0.6734 | 0.0022 | 0.472 |
| 63 | 3.75 | 0.1620 | 0.5074 | 1.0200 | 0.0022 | 0.312 |
| 64 | 3.88 | 0.1624 | 0.5050 | 1.0144 | 0.0019 | 0.314 |
| 65 | 3.94 | 0.1357 | 0.4177 | 0.8383 | 0.0016 | 0.380 |
| 66 | 4.09 | 0.1738 | 0.5248 | 1.0511 | 0.0020 | 0.302 |
| 67 | 4.14 | 0.1402 | 0.4204 | 0.8415 | 0.0086 | 0.371 |
| 68 | 4.20 | 0.1207 | 0.3706 | 0.7437 | 0.0060 | 0.423 |
| 69 | 4.23 | 0.2080 | 0.6306 | 1.2636 | 0.0020 | 0.252 |
| 70 | 4.27 | 0.1853 | 0.5544 | 1.1093 | 0.0039 | 0.285 |
| 71 | 4.29 | 0.1957 | 0.5876 | 1.1762 | 0.0035 | 0.269 |
| 72 | 4.37 | 0.0967 | 0.2998 | 0.6025 | 0.0031 | 0.525 |
| 73 | 4.55 | 0.2122 | 0.6368 | 1.2751 | 0.0049 | 0.248 |
| 74 | 4.61 | 0.1156 | 0.3551 | 0.7129 | 0.0043 | 0.443 |
| 75 | 4.64 | 0.1811 | 0.5416 | 1.0838 | 0.0063 | 0.290 |
| 76 | 4.68 | 0.1434 | 0.4292 | 0.8591 | 0.0071 | 0.365 |
| 77 | 4.73 | 0.1758 | 0.5239 | 1.0479 | 0.0062 | 0.300 |
| 78 | 4.80 | 0.1495 | 0.4483 | 0.8976 | 0.0041 | 0.352 |
| 79 | 4.81 | 0.1235 | 0.3767 | 0.7556 | 0.0096 | 0.412 |
| 80 | 4.84 | 0.1261 | 0.3789 | 0.7588 | 0.0049 | 0.415 |
| 81 | 4.91 | 0.1593 | 0.4738 | 0.9475 | 0.0088 | 0.330 |
| 82 | 4.99 | 0.1403 | 0.4195 | 0.8395 | 0.0112 | 0.370 |
| 83 | 5.01 | 0.0853 | 0.2610 | 0.5237 | 0.0141 | 0.579 |
| 84 | 5.06 | 0.1090 | 0.3310 | 0.6637 | 0.0085 | 0.469 |
| 85 | 5.09 | 0.1985 | 0.5832 | 1.1646 | 0.0060 | 0.270 |
| 86 | 5.18 | 0.1035 | 0.3142 | 0.6300 | 0.0070 | 0.496 |
| 87 | 5.23 | 0.1903 | 0.5563 | 1.1104 | 0.0065 | 0.283 |
| 88 | 5.30 | 0.1158 | 0.3409 | 0.6813 | 0.0071 | 0.457 |
| 89 | 5.36 | 0.1568 | 0.4575 | 0.9132 | 0.0030 | 0.346 |
| 90 | 5.47 | 0.1204 | 0.3567 | 0.7133 | 0.0036 | 0.442 |
| 91 | 5.51 | 0.1971 | 0.5700 | 1.1364 | 0.0034 | 0.278 |
| 92 | 5.56 | 0.1598 | 0.4602 | 0.9173 | 0.0059 | 0.341 |
| 93 | 5.60 | 0.1609 | 0.4603 | 0.9166 | 0.0053 | 0.342 |
| 94 | 5.68 | 0.1266 | 0.3647 | 0.7270 | 0.0050 | 0.430 |
| 95 | 5.75 | 0.0848 | 0.2494 | 0.4984 | 0.0055 | 0.624 |
| 96 | 5.84 | 0.1478 | 0.4212 | 0.8385 | 0.0071 | 0.372 |
| 97 | 5.88 | 0.1629 | 0.4601 | 0.9150 | 0.0057 | 0.342 |
| 98 | 5.93 | 0.1431 | 0.4074 | 0.8110 | 0.0070 | 0.384 |
| 99 | 6.06 | 0.1374 | 0.3865 | 0.7682 | 0.0078 | 0.404 |
| 100 | 6.09 | 0.1523 | 0.4217 | 0.8367 | 0.0057 | 0.372 |
| 101 | 6.20 | 0.1628 | 0.4539 | 0.9012 | 0.0073 | 0.345 |
| 102 | 6.27 | 0.1515 | 0.4230 | 0.8401 | 0.0126 | 0.365 |
| 103 | 6.29 | 0.1011 | 0.2893 | 0.5764 | 0.0062 | 0.538 |
| 104 | 6.36 | 0.1120 | 0.3203 | 0.6379 | 0.0055 | 0.489 |
| 105 | 6.44 | 0.1500 | 0.4248 | 0.8450 | 0.0074 | 0.368 |
| 106 | 6.52 | 0.0967 | 0.2703 | 0.5370 | 0.0066 | 0.575 |
| 107 | 6.54 | 0.1435 | 0.3973 | 0.7883 | 0.0039 | 0.397 |
| 108 | 6.61 | 0.0924 | 0.2565 | 0.5091 | 0.0082 | 0.601 |
| 109 | 6.62 | 0.0904 | 0.2554 | 0.5080 | 0.0070 | 0.607 |
| 110 | 6.68 | 0.1003 | 0.2790 | 0.5540 | 0.0040 | 0.562 |
| 111 | 6.71 | 0.1322 | 0.3665 | 0.7272 | 0.0102 | 0.422 |
| 112 | 6.76 | 0.2031 | 0.5520 | 1.0928 | 0.0067 | 0.285 |
| 113 | 6.78 | 0.2032 | 0.5529 | 1.0946 | 0.0089 | 0.283 |
| 114 | 6.81 | 0.0812 | 0.2266 | 0.4501 | 0.0069 | 0.682 |
| 115 | 6.84 | 0.1068 | 0.2926 | 0.5798 | 0.0078 | 0.530 |
| 116 | 6.95 | 0.0815 | 0.2263 | 0.4493 | 0.0089 | 0.677 |
| 117 | 6.99 | 0.1263 | 0.3374 | 0.6667 | 0.0183 | 0.447 |
| 118 | 7.05 | 0.0707 | 0.1937 | 0.3840 | 0.0099 | 0.782 |
| 119 | 7.07 | 0.1019 | 0.2768 | 0.5482 | 0.0123 | 0.550 |
| 120 | 7.16 | 0.1092 | 0.2912 | 0.5753 | 0.0087 | 0.531 |
| 121 | 7.21 | 0.0821 | 0.2216 | 0.4384 | 0.0109 | 0.685 |
| 122 | 7.25 | 0.0717 | 0.1943 | 0.3845 | 0.0118 | 0.773 |
| 123 | 7.33 | 0.0666 | 0.1789 | 0.3539 | 0.0084 | 0.850 |
| 124 | 7.41 | 0.0750 | 0.2013 | 0.3978 | 0.0160 | 0.733 |
| 125 | 7.46 | 0.0828 | 0.2208 | 0.4363 | 0.0152 | 0.674 |
| 126 | 7.48 | 0.1114 | 0.2941 | 0.5802 | 0.0189 | 0.508 |
| 127 | 7.49 | 0.0660 | 0.1759 | 0.3476 | 0.0090 | 0.861 |
| 128 | 7.55 | 0.0629 | 0.1685 | 0.3330 | 0.0060 | 0.912 |
| 129 | 7.64 | 0.1193 | 0.3133 | 0.6176 | 0.0110 | 0.491 |
| 130 | 7.69 | 0.0744 | 0.1986 | 0.3922 | 0.0168 | 0.739 |
| 131 | 7.82 | 0.0791 | 0.2065 | 0.4068 | 0.0155 | 0.717 |
| 132 | 7.92 | 0.0728 | 0.1902 | 0.3746 | 0.0113 | 0.790 |
| 133 | 7.98 | 0.0855 | 0.2222 | 0.4375 | 0.0210 | 0.654 |
| 134 | 8.06 | 0.0965 | 0.2478 | 0.4872 | 0.0142 | 0.608 |
| 135 | 8.17 | 0.1081 | 0.2750 | 0.5399 | 0.0119 | 0.555 |
| 136 | 8.39 | 0.1061 | 0.2692 | 0.5283 | 0.0062 | 0.578 |
| 137 | 8.68 | 0.1245 | 0.3087 | 0.6040 | 0.0027 | 0.511 |
| 138 | 9.43 | 0.1213 | 0.2923 | 0.5697 | 0.0023 | 0.540 |

Over the whole mesh at 300 K, with the branches numbered by frequency and the means weighted by heat capacity:

| Branch | Mean THz | Heat capacity (kJ/(m³ K)) | Mean speed (km/s) | Mean width (THz) | Particle conductivity (mW/(m K)) |
| --- | --- | --- | --- | --- | --- |
| 1 | 0.57 | 11.4 | 0.454 | 0.1606 | 4.7 |
| 2 | 0.62 | 11.4 | 0.429 | 0.1553 | 5.1 |
| 3 | 0.75 | 11.4 | 0.408 | 0.2118 | 2.0 |
| 4 | 0.84 | 11.5 | 0.414 | 0.1447 | 1.6 |
| 5 | 0.98 | 11.5 | 0.619 | 0.1606 | 2.4 |
| 6 | 1.04 | 11.5 | 0.590 | 0.1604 | 2.3 |
| 7 | 1.12 | 11.5 | 0.547 | 0.2143 | 2.1 |
| 8 | 1.19 | 11.5 | 0.528 | 0.2111 | 2.3 |
| 9 | 1.25 | 11.5 | 0.523 | 0.1877 | 1.3 |
| 10 | 1.29 | 11.5 | 0.492 | 0.1979 | 1.1 |
| 11 | 1.34 | 11.5 | 0.528 | 0.1803 | 1.3 |
| 12 | 1.38 | 11.5 | 0.490 | 0.1847 | 1.2 |
| 13 | 1.42 | 11.5 | 0.470 | 0.1856 | 1.1 |
| 14 | 1.47 | 11.5 | 0.417 | 0.1888 | 0.8 |
| 15 | 1.51 | 11.5 | 0.395 | 0.1938 | 0.7 |
| 16 | 1.56 | 11.5 | 0.393 | 0.2024 | 0.6 |
| 17 | 1.60 | 11.5 | 0.373 | 0.2171 | 0.6 |
| 18 | 1.65 | 11.5 | 0.340 | 0.2085 | 0.6 |
| 19 | 1.69 | 11.5 | 0.389 | 0.2287 | 0.6 |
| 20 | 1.75 | 11.5 | 0.378 | 0.2051 | 0.6 |
| 21 | 1.79 | 11.5 | 0.322 | 0.1961 | 0.4 |
| 22 | 1.84 | 11.4 | 0.323 | 0.1823 | 0.5 |
| 23 | 1.89 | 11.4 | 0.323 | 0.1957 | 0.5 |
| 24 | 1.93 | 11.4 | 0.296 | 0.2010 | 0.4 |
| 25 | 1.97 | 11.4 | 0.296 | 0.2126 | 0.4 |
| 26 | 2.02 | 11.4 | 0.295 | 0.2390 | 0.3 |
| 27 | 2.06 | 11.4 | 0.278 | 0.2551 | 0.2 |
| 28 | 2.11 | 11.4 | 0.288 | 0.2426 | 0.3 |
| 29 | 2.16 | 11.4 | 0.322 | 0.2756 | 0.3 |
| 30 | 2.20 | 11.4 | 0.305 | 0.2572 | 0.3 |
| 31 | 2.25 | 11.4 | 0.331 | 0.2697 | 0.3 |
| 32 | 2.30 | 11.4 | 0.338 | 0.2692 | 0.3 |
| 33 | 2.35 | 11.4 | 0.372 | 0.2602 | 0.4 |
| 34 | 2.39 | 11.4 | 0.326 | 0.2687 | 0.3 |
| 35 | 2.45 | 11.4 | 0.316 | 0.2626 | 0.3 |
| 36 | 2.50 | 11.4 | 0.316 | 0.2835 | 0.3 |
| 37 | 2.54 | 11.4 | 0.375 | 0.2768 | 0.4 |
| 38 | 2.59 | 11.4 | 0.384 | 0.2700 | 0.5 |
| 39 | 2.64 | 11.4 | 0.327 | 0.2637 | 0.3 |
| 40 | 2.69 | 11.4 | 0.351 | 0.2583 | 0.4 |
| 41 | 2.74 | 11.3 | 0.355 | 0.2908 | 0.3 |
| 42 | 2.79 | 11.3 | 0.352 | 0.2799 | 0.4 |
| 43 | 2.84 | 11.3 | 0.358 | 0.2862 | 0.4 |
| 44 | 2.88 | 11.3 | 0.377 | 0.2860 | 0.4 |
| 45 | 2.93 | 11.3 | 0.377 | 0.3062 | 0.3 |
| 46 | 2.97 | 11.3 | 0.334 | 0.3044 | 0.3 |
| 47 | 3.02 | 11.3 | 0.372 | 0.2850 | 0.4 |
| 48 | 3.07 | 11.3 | 0.381 | 0.2918 | 0.4 |
| 49 | 3.11 | 11.3 | 0.480 | 0.3049 | 0.5 |
| 50 | 3.16 | 11.3 | 0.430 | 0.3125 | 0.4 |
| 51 | 3.20 | 11.3 | 0.455 | 0.3071 | 0.5 |
| 52 | 3.25 | 11.3 | 0.443 | 0.3174 | 0.5 |
| 53 | 3.30 | 11.3 | 0.491 | 0.3612 | 0.5 |
| 54 | 3.36 | 11.3 | 0.531 | 0.3599 | 0.6 |
| 55 | 3.41 | 11.2 | 0.518 | 0.3530 | 0.6 |
| 56 | 3.47 | 11.2 | 0.527 | 0.3785 | 0.6 |
| 57 | 3.53 | 11.2 | 0.543 | 0.4006 | 0.7 |
| 58 | 3.58 | 11.2 | 0.476 | 0.4002 | 0.4 |
| 59 | 3.64 | 11.2 | 0.558 | 0.4053 | 0.6 |
| 60 | 3.71 | 11.2 | 0.508 | 0.4159 | 0.5 |
| 61 | 3.77 | 11.2 | 0.478 | 0.4210 | 0.4 |
| 62 | 3.84 | 11.2 | 0.450 | 0.4204 | 0.4 |
| 63 | 3.90 | 11.2 | 0.465 | 0.4482 | 0.3 |
| 64 | 3.96 | 11.2 | 0.457 | 0.4378 | 0.4 |
| 65 | 4.03 | 11.1 | 0.384 | 0.4594 | 0.3 |
| 66 | 4.09 | 11.1 | 0.406 | 0.4963 | 0.3 |
| 67 | 4.14 | 11.1 | 0.362 | 0.4870 | 0.2 |
| 68 | 4.21 | 11.1 | 0.376 | 0.4829 | 0.2 |
| 69 | 4.27 | 11.1 | 0.380 | 0.4930 | 0.2 |
| 70 | 4.33 | 11.1 | 0.374 | 0.5203 | 0.2 |
| 71 | 4.39 | 11.1 | 0.409 | 0.5067 | 0.3 |
| 72 | 4.44 | 11.1 | 0.417 | 0.4880 | 0.3 |
| 73 | 4.51 | 11.0 | 0.355 | 0.4854 | 0.2 |
| 74 | 4.57 | 11.0 | 0.317 | 0.4798 | 0.2 |
| 75 | 4.62 | 11.0 | 0.323 | 0.4687 | 0.2 |
| 76 | 4.67 | 11.0 | 0.304 | 0.4536 | 0.1 |
| 77 | 4.72 | 11.0 | 0.293 | 0.4469 | 0.1 |
| 78 | 4.77 | 11.0 | 0.293 | 0.4582 | 0.1 |
| 79 | 4.82 | 11.0 | 0.306 | 0.4420 | 0.2 |
| 80 | 4.87 | 11.0 | 0.321 | 0.4341 | 0.2 |
| 81 | 4.91 | 11.0 | 0.317 | 0.4083 | 0.2 |
| 82 | 4.96 | 10.9 | 0.269 | 0.3466 | 0.2 |
| 83 | 5.01 | 10.9 | 0.278 | 0.3879 | 0.1 |
| 84 | 5.05 | 10.9 | 0.294 | 0.3956 | 0.2 |
| 85 | 5.10 | 10.9 | 0.336 | 0.4377 | 0.2 |
| 86 | 5.15 | 10.9 | 0.398 | 0.4037 | 0.3 |
| 87 | 5.20 | 10.9 | 0.373 | 0.4017 | 0.3 |
| 88 | 5.25 | 10.9 | 0.421 | 0.3927 | 0.3 |
| 89 | 5.30 | 10.9 | 0.424 | 0.4425 | 0.3 |
| 90 | 5.35 | 10.9 | 0.442 | 0.4017 | 0.4 |
| 91 | 5.41 | 10.8 | 0.536 | 0.3966 | 0.5 |
| 92 | 5.47 | 10.8 | 0.547 | 0.4134 | 0.5 |
| 93 | 5.53 | 10.8 | 0.562 | 0.4139 | 0.6 |
| 94 | 5.59 | 10.8 | 0.468 | 0.4186 | 0.4 |
| 95 | 5.65 | 10.8 | 0.530 | 0.4254 | 0.5 |
| 96 | 5.72 | 10.8 | 0.515 | 0.4161 | 0.5 |
| 97 | 5.78 | 10.7 | 0.438 | 0.4617 | 0.3 |
| 98 | 5.86 | 10.7 | 0.500 | 0.4766 | 0.5 |
| 99 | 5.93 | 10.7 | 0.550 | 0.4558 | 0.6 |
| 100 | 6.00 | 10.7 | 0.519 | 0.4152 | 0.6 |
| 101 | 6.07 | 10.7 | 0.490 | 0.3857 | 0.5 |
| 102 | 6.14 | 10.6 | 0.426 | 0.3770 | 0.4 |
| 103 | 6.21 | 10.6 | 0.388 | 0.4387 | 0.2 |
| 104 | 6.26 | 10.6 | 0.372 | 0.4125 | 0.3 |
| 105 | 6.32 | 10.6 | 0.373 | 0.3643 | 0.3 |
| 106 | 6.39 | 10.6 | 0.424 | 0.3468 | 0.4 |
| 107 | 6.47 | 10.6 | 0.323 | 0.3434 | 0.3 |
| 108 | 6.52 | 10.5 | 0.278 | 0.3608 | 0.2 |
| 109 | 6.61 | 10.5 | 0.232 | 0.3272 | 0.1 |
| 110 | 6.67 | 10.5 | 0.221 | 0.3142 | 0.1 |
| 111 | 6.72 | 10.5 | 0.229 | 0.3074 | 0.1 |
| 112 | 6.77 | 10.5 | 0.304 | 0.3393 | 0.2 |
| 113 | 6.82 | 10.5 | 0.267 | 0.3202 | 0.2 |
| 114 | 6.87 | 10.4 | 0.241 | 0.3252 | 0.1 |
| 115 | 6.92 | 10.4 | 0.248 | 0.3232 | 0.1 |
| 116 | 6.97 | 10.4 | 0.218 | 0.3254 | 0.1 |
| 117 | 7.02 | 10.4 | 0.254 | 0.3211 | 0.1 |
| 118 | 7.07 | 10.4 | 0.256 | 0.2765 | 0.2 |
| 119 | 7.11 | 10.4 | 0.308 | 0.2665 | 0.2 |
| 120 | 7.17 | 10.3 | 0.287 | 0.2694 | 0.2 |
| 121 | 7.21 | 10.3 | 0.291 | 0.2536 | 0.2 |
| 122 | 7.27 | 10.3 | 0.348 | 0.2495 | 0.4 |
| 123 | 7.34 | 10.3 | 0.342 | 0.2506 | 0.4 |
| 124 | 7.39 | 10.3 | 0.309 | 0.2644 | 0.3 |
| 125 | 7.45 | 10.3 | 0.266 | 0.2510 | 0.2 |
| 126 | 7.50 | 10.2 | 0.346 | 0.2482 | 0.3 |
| 127 | 7.60 | 10.2 | 0.250 | 0.2354 | 0.2 |
| 128 | 7.66 | 10.2 | 0.304 | 0.2378 | 0.3 |
| 129 | 7.72 | 10.2 | 0.302 | 0.2427 | 0.3 |
| 130 | 7.80 | 10.1 | 0.437 | 0.2562 | 0.6 |
| 131 | 7.93 | 10.1 | 0.271 | 0.2558 | 0.2 |
| 132 | 8.02 | 10.1 | 0.402 | 0.2519 | 0.4 |
| 133 | 8.11 | 10.0 | 0.651 | 0.2707 | 1.1 |
| 134 | 8.22 | 10.0 | 0.752 | 0.2802 | 1.3 |
| 135 | 8.36 | 10.0 | 1.048 | 0.2967 | 2.3 |
| 136 | 8.51 | 9.9 | 1.030 | 0.3045 | 2.2 |
| 137 | 8.71 | 9.8 | 1.269 | 0.3112 | 3.3 |
| 138 | 9.12 | 9.7 | 1.834 | 0.3337 | 5.9 |

The heat capacity comes to 1.51 MJ/(m³ K), and the last column to 0.0856 W/(m K). The mean mode moves at 0.41 km/s and has a width of 0.32 THz, against a mean spacing between branches of 9.75/138 = 0.071 THz. Weighted by the particle conductivity, the median speed is 0.83 km/s, the median lifetime 0.64 ps and the median mean free path 0.58 nm.

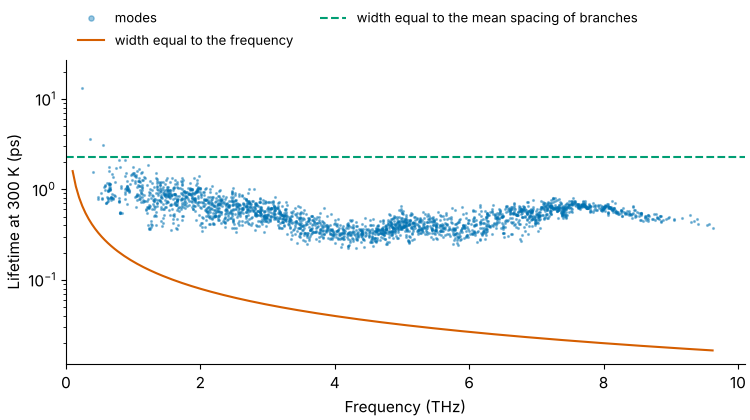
The lifetimes at 300 K of 2,500 modes of S68, picked at random from the mesh's distinct wave vectors. Modes below the dashed line overlap their neighbours, as do some above it where branches crowd. Below the solid line a mode would hardly oscillate, and none of those drawn lies there.

#### The conductivity

Conductivities are in W/(m K). x, y and z are the Cartesian axes in which the conventional cell's unit vectors are a = (1.000, 0.001, 0.000), b = (0.000, 1.000, −0.001), c = (−0.008, −0.003, 1.000).

| T (K) | xx | yy | zz | yz | xz | xy | Mean as particles | Mean between branches | Mean in total | Width ÷ frequency, capped at 100%, mean by heat capacity |
| --- | --- | --- | --- | --- | --- | --- | --- | --- | --- | --- |
| 50 | 0.504 | 0.581 | 0.302 | −0.007 | 0.024 | −0.002 | 0.316 | 0.146 | 0.462 | 1.8% |
| 100 | 0.567 | 0.636 | 0.392 | −0.012 | 0.012 | 0.000 | 0.196 | 0.336 | 0.532 | 3.3% |
| 150 | 0.604 | 0.665 | 0.442 | −0.015 | 0.009 | 0.000 | 0.149 | 0.421 | 0.571 | 4.8% |
| 200 | 0.611 | 0.665 | 0.465 | −0.016 | 0.007 | 0.000 | 0.120 | 0.460 | 0.580 | 6.4% |
| 300 | 0.597 | 0.640 | 0.481 | −0.016 | 0.006 | 0.000 | 0.086 | 0.487 | 0.573 | 9.4% |
| 400 | 0.578 | 0.613 | 0.483 | −0.015 | 0.005 | 0.000 | 0.066 | 0.492 | 0.558 | 12.5% |
| 500 | 0.560 | 0.588 | 0.479 | −0.014 | 0.004 | 0.000 | 0.053 | 0.489 | 0.542 | 15.5% |
| 600 | 0.544 | 0.566 | 0.473 | −0.013 | 0.004 | 0.000 | 0.045 | 0.483 | 0.528 | 18.6% |
| 750 | 0.521 | 0.537 | 0.462 | −0.012 | 0.003 | 0.000 | 0.036 | 0.471 | 0.507 | 23.2% |
| 900 | 0.501 | 0.512 | 0.450 | −0.011 | 0.003 | 0.001 | 0.030 | 0.458 | 0.488 | 27.8% |

At 300 K the principal values are 0.479, 0.598 and 0.642, and the terms between branches give 85% of the mean. From 300 to 600 K the mean goes as T to the power −0.12, where particles with a classical heat capacity would give −1. The value at 50 K hangs on few modes, and is the least sure.

With the heat capacity C, the mean conductivity gives the diffusivity κ/C, which sets how fast a change of temperature spreads, and the effusivity √(κC), which sets how much heat a surface takes up.

| T (K) | κ (W/(m K)) | C (MJ/(m³ K)) | Diffusivity (mm²/s) | Effusivity (W √s/(m² K)) |
| --- | --- | --- | --- | --- |
| 100 | 0.532 | 1.10 | 0.485 | 760 |
| 300 | 0.573 | 1.51 | 0.379 | 930 |
| 600 | 0.528 | 1.57 | 0.336 | 910 |

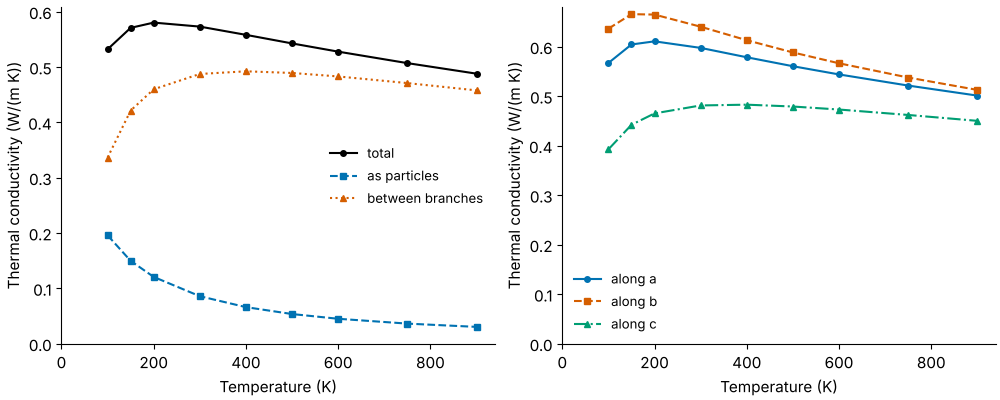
The lattice's thermal conductivity of S68, from the first run (on a mesh, with Lorentzian lines), as the mean over directions with its two parts (left), and in total along the conventional cell's axes (right).

#### Which phonons carry it

| Frequency (THz) | Particle conductivity at 300 K (mW/(m K)) |
| --- | --- |
| 0.00 to 0.48 | 8.5 |
| 0.48 to 0.96 | 9.0 |
| 0.96 to 1.45 | 11.1 |
| 1.45 to 1.93 | 5.8 |
| 1.93 to 2.41 | 3.3 |
| 2.41 to 2.89 | 3.5 |
| 2.89 to 3.37 | 4.3 |
| 3.37 to 3.85 | 4.3 |
| 3.85 to 4.34 | 2.2 |
| 4.34 to 4.82 | 1.7 |
| 4.82 to 5.30 | 2.4 |
| 5.30 to 5.78 | 3.6 |
| 5.78 to 6.26 | 3.2 |
| 6.26 to 6.75 | 1.6 |
| 6.75 to 7.23 | 1.7 |
| 7.23 to 7.71 | 2.0 |
| 7.71 to 8.19 | 3.4 |
| 8.19 to 8.67 | 7.5 |
| 8.67 to 9.15 | 4.7 |
| 9.15 to 9.64 | 1.9 |

| Mean free path up to (nm) | Share of the particle conductivity |
| --- | --- |
| 0.12 | 3.0% |
| 0.24 | 16.8% |
| 0.48 | 43.4% |
| 0.96 | 67.7% |
| 1.9 | 83.8% |
| 3.9 | 89.5% |
| 7.7 | 93.8% |
| 15 | 98.0% |

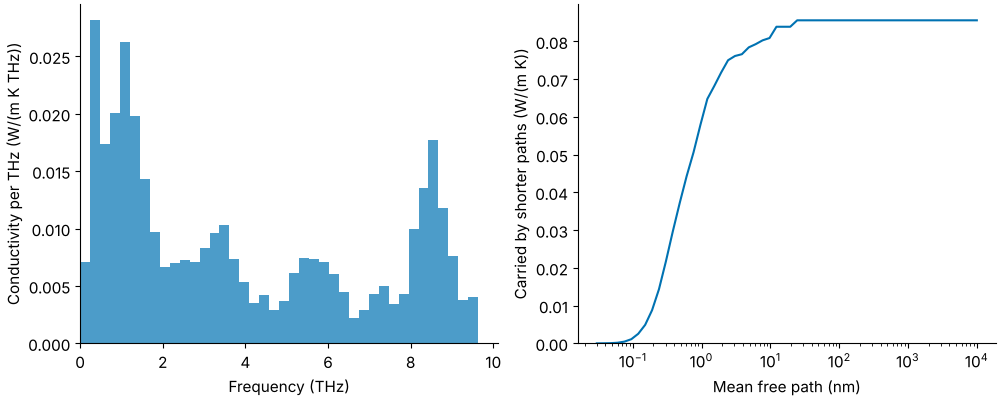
Which phonons of S68 carry the particle part of the conductivity at 300 K, by frequency (left) and accumulated over mean free path (right). Half of it comes from under 3.1 THz, and half from paths shorter than 0.58 nm.

Walls a distance L apart add a rate of about v/L to each mode. This is the mean conductivity with them, taking the terms between branches as unchanged, beside that of an isotopically pure crystal.

| T (K) | Large crystal | L = 10 nm | L = 30 nm | L = 100 nm | L = 1,000 nm | No isotopes |
| --- | --- | --- | --- | --- | --- | --- |
| 100 | 0.532 | 0.482 | 0.506 | 0.521 | 0.530 | 0.536 |
| 300 | 0.573 | 0.564 | 0.569 | 0.571 | 0.573 | 0.574 |
| 600 | 0.528 | 0.525 | 0.526 | 0.527 | 0.528 | 0.528 |

#### Convergence

At 300 K, as means over directions in W/(m K):

| Run | Wave vectors | Range of the constants (Å) | As particles | Between branches | Total |
| --- | --- | --- | --- | --- | --- |
| Main | 147 | 6.70 | 0.086 | 0.487 | 0.573 |
| Coarser mesh | 25 | 6.70 | 0.080 | 0.486 | 0.566 |
| Coarser mesh and shorter range | 25 | 5.49 | 0.078 | 0.486 | 0.564 |

The runs' differences give an error bar on the mean at 300 K. Where the finer mesh gives more, what a mesh misses is taken to go as its spacing.

| Source | Arithmetic | Change (W/(m K)) |
| --- | --- | --- |
| Mesh, carried on to an endless one | (0.573 − 0.566)/(∛(147/25) − 1) | 0.009 |
| Range of the constants | 0.564 − 0.566 | −0.002 |

The root of the sum of their squares is 0.009 W/(m K).

A finite mesh misses the longest sound waves, and relaxation times treat collisions that keep the crystal momentum as if they resisted the flow. Both tend to make the value too low, and leaving out four-phonon scattering and defects makes it too high.

### The polymorph's values

At 300 K the mean is 0.573 ± 0.009 W/(m K). That bar is the mean's alone, and covers the mesh and the range of the third-order constants, but those constants weren't tested against DFT for S68. It doesn't cover the harmonic supercell's size, four-phonon scattering, the shift of frequencies with temperature or defects, which may matter more.

At 300 K S68 conducts 0.597, 0.640 and 0.481 W/(m K) along its conventional axes a, b and c. Half of its particle part comes from mean free paths under 0.58 nm, and grains of 30 nm would bring the mean down to 0.569 W/(m K).

In S68 the modes' widths at 300 K average 9% of their frequencies, counting none as over 100%, and modes wider than their frequency hold 0.0% of the heat capacity. The theory takes the widths to be small, so the value is far rougher than its bar. For these phonons DFT's structure of S68 was relaxed afresh in the learned potential, which changed it by 0.4% in volume and up to 0.44 Å in an atom's place. The phonons are those of the result, which can differ from the search's structure too. The potential has no spins, so magnetic order, its heat capacity and its coupling to the lattice are left out. In S68 46% of the rms force at 300 K isn't harmonic, so its values at that temperature and above are rough. For Hg in S68 45% of the rms force isn't harmonic at 100 K, so that element's motion is rough from there. No separate long-range electric term is added to the phonons, so the splitting of longitudinal from transverse optical modes is missing at Γ and rough near it. The values are for a perfect crystal, and assume that the phase survives at each temperature.

Relaxed in the learned potential, S68 has the same structure as S56, with no atom over 0.01 Å from its counterpart. So these values are that one structure's, and can't tell those polymorphs apart.



Further known sources of error: the mesh of k-points or wave vectors.

## Powder patterns and thermal motion of polymorph S68

DFT here is VASP in r²SCAN+rVV10.

The phonons here are calculated in the learned interatomic potential that was used for the structure search.

A powder pattern is how a laboratory would recognise the phase. The lines' places follow from the cell by Bragg's law, λ = 2d sin θ, and their strengths from the structure factor F = Σ f·exp(−2π² g·U·g)·exp(2πi g·r), summed over the atoms. Here g is the reciprocal vector of length 1/d, r an atom's place, U its tensor of mean square displacements, and f its scattering strength. For X-rays f starts at the atomic number and falls with sin θ/λ, and for neutrons it's a fixed length, which doesn't grow with the atomic number. Both come from standard tables for neutral, natural atoms. The wavelength is set to λ = 1.5406 Å (copper Kα₁) throughout.

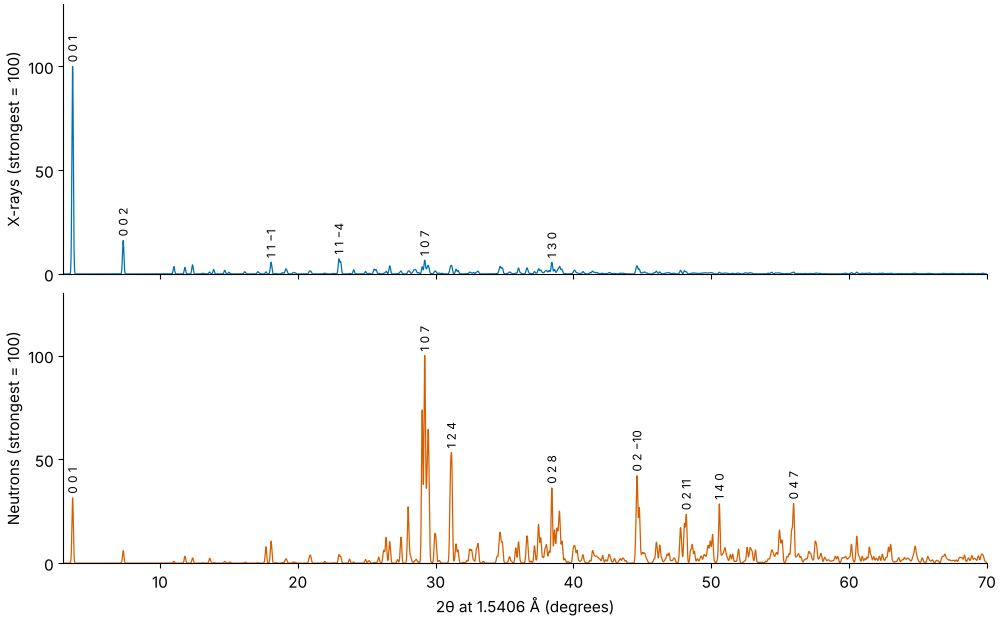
The calculated powder pattern of S68, for X-rays (top) and neutrons (bottom). Lines are given a full width of 0.12°, and some strong peaks are labelled, in the conventional cell of S68, by the reflection that adds the most at their top.

### Polymorph S68

DFT's static cell, in P1, has a = 6.709, b = 7.416 and c = 23.975 Å, with α = 90.2°, β = 90.4° and γ = 90.1°. The thermal strain comes from the learned potential's phonons in twelve strained cells. To first order it is the elastic compliance times Σ E·γ/V, where E is a mode's energy with its zero-point part, γ its Grüneisen tensor and V the volume. At 300 K that gives 0.51%, 0.91% and 0.44% along a, b and c. The cell then has a = 6.743, b = 7.483 and c = 24.081 Å, with α = 90.2°, β = 90.4° and γ = 90.0°, which is 1.9% larger in volume. The fractional coordinates are left as DFT's.

#### Thermal motion

An atom of mass m has U = Σ E·e·e*/(m·ω²), averaged over the mesh's wave vectors and summed over the branches, where E is a mode's energy with its zero-point part and e the atom's part of its eigenvector. These come from the learned potential's harmonic phonons, on a mesh of 12×10×4. A finite mesh misses a little of the longest waves' motion. At 300 K the distinct sites have the following, in Å², with B = 8π²U for the mean.

| Element and Wyckoff letter | x | y | z | Least U | Middle | Greatest | Mean U | B |
| --- | --- | --- | --- | --- | --- | --- | --- | --- |
| Na a | 0.5403 | 0.6874 | 0.6378 | 0.0196 | 0.0279 | 0.0365 | 0.0280 | 2.21 |
| Na a | 0.0620 | 0.4659 | 0.4999 | 0.0234 | 0.0282 | 0.0510 | 0.0342 | 2.70 |
| Cl a | 0.2438 | 0.1410 | 0.5038 | 0.0279 | 0.0345 | 0.0504 | 0.0376 | 2.97 |
| Cl a | 0.4077 | 0.6379 | 0.5281 | 0.0233 | 0.0251 | 0.0390 | 0.0292 | 2.30 |
| Cl a | 0.8980 | 0.7698 | 0.4568 | 0.0180 | 0.0265 | 0.0389 | 0.0278 | 2.20 |
| Cl a | 0.7575 | 0.2409 | 0.4665 | 0.0194 | 0.0241 | 0.0305 | 0.0246 | 1.95 |
| Cl a | 0.2825 | 0.4146 | 0.0889 | 0.0137 | 0.0196 | 0.0392 | 0.0242 | 1.91 |
| Cl a | 0.2935 | 0.9129 | 0.0885 | 0.0139 | 0.0199 | 0.0386 | 0.0241 | 1.91 |
| Cl a | 0.7221 | 0.9766 | 0.8976 | 0.0133 | 0.0206 | 0.0519 | 0.0286 | 2.26 |
| Cl a | 0.8608 | 0.4885 | 0.8950 | 0.0134 | 0.0202 | 0.0605 | 0.0314 | 2.48 |
| Cl a | 0.3779 | 0.9156 | 0.3752 | 0.0172 | 0.0241 | 0.0524 | 0.0312 | 2.47 |
| Cl a | 0.1759 | 0.3999 | 0.3800 | 0.0171 | 0.0193 | 0.0455 | 0.0273 | 2.16 |
| Cl a | 0.8805 | 0.5064 | 0.6041 | 0.0254 | 0.0289 | 0.0328 | 0.0290 | 2.29 |
| Cl a | 0.6672 | 0.0335 | 0.6253 | 0.0219 | 0.0262 | 0.0330 | 0.0270 | 2.13 |
| Cl a | 0.7377 | 0.9542 | 0.1763 | 0.0133 | 0.0197 | 0.0563 | 0.0298 | 2.35 |
| Cl a | 0.8418 | 0.4532 | 0.1785 | 0.0136 | 0.0201 | 0.0548 | 0.0295 | 2.33 |
| Cl a | 0.3536 | 0.3645 | 0.8149 | 0.0140 | 0.0209 | 0.0306 | 0.0218 | 1.72 |
| Cl a | 0.2402 | 0.8968 | 0.8169 | 0.0134 | 0.0248 | 0.0284 | 0.0222 | 1.75 |
| Cl a | 0.2347 | 0.1981 | 0.9550 | 0.0134 | 0.0185 | 0.0558 | 0.0292 | 2.31 |
| Cl a | 0.3410 | 0.6944 | 0.9532 | 0.0134 | 0.0195 | 0.0550 | 0.0293 | 2.31 |
| Cl a | 0.7825 | 0.7362 | 0.0428 | 0.0136 | 0.0198 | 0.0393 | 0.0243 | 1.92 |
| Cl a | 0.7938 | 0.2378 | 0.0426 | 0.0138 | 0.0204 | 0.0389 | 0.0244 | 1.92 |
| Cl a | 0.2283 | 0.1745 | 0.2347 | 0.0137 | 0.0217 | 0.0550 | 0.0301 | 2.38 |
| Cl a | 0.3659 | 0.6643 | 0.2354 | 0.0135 | 0.0207 | 0.0656 | 0.0333 | 2.63 |
| Cl a | 0.6610 | 0.7591 | 0.7509 | 0.0165 | 0.0180 | 0.0381 | 0.0242 | 1.91 |
| Cl a | 0.8567 | 0.2318 | 0.7566 | 0.0159 | 0.0203 | 0.0376 | 0.0246 | 1.94 |
| Cl a | 0.2184 | 0.9013 | 0.6732 | 0.0195 | 0.0240 | 0.0334 | 0.0256 | 2.02 |
| Cl a | 0.3582 | 0.3744 | 0.6667 | 0.0165 | 0.0237 | 0.0329 | 0.0244 | 1.93 |
| Cl a | 0.8676 | 0.7890 | 0.3149 | 0.0144 | 0.0233 | 0.0350 | 0.0242 | 1.91 |
| Cl a | 0.7530 | 0.2540 | 0.3169 | 0.0140 | 0.0254 | 0.0270 | 0.0221 | 1.75 |
| K a | 0.5820 | 0.5487 | 0.3980 | 0.0211 | 0.0255 | 0.0437 | 0.0301 | 2.38 |
| K a | 0.0630 | 0.5919 | 0.7367 | 0.0200 | 0.0222 | 0.0446 | 0.0289 | 2.29 |
| Ca a | 0.0151 | 0.0626 | 0.3957 | 0.0166 | 0.0173 | 0.0362 | 0.0234 | 1.85 |
| Ca a | 0.0309 | 0.1749 | 0.8568 | 0.0145 | 0.0158 | 0.0175 | 0.0159 | 1.26 |
| Ca a | 0.5360 | 0.6718 | 0.8540 | 0.0146 | 0.0159 | 0.0180 | 0.0162 | 1.28 |
| Ca a | 0.5474 | 0.6561 | 0.1333 | 0.0146 | 0.0155 | 0.0191 | 0.0164 | 1.29 |
| Ca a | 0.0337 | 0.1578 | 0.1338 | 0.0143 | 0.0159 | 0.0193 | 0.0165 | 1.30 |
| Ca a | 0.5409 | 0.9754 | 0.2753 | 0.0159 | 0.0166 | 0.0187 | 0.0171 | 1.35 |
| Ca a | 0.0443 | 0.4818 | 0.2772 | 0.0146 | 0.0161 | 0.0191 | 0.0166 | 1.31 |
| Ca a | 0.4862 | 0.0970 | 0.7342 | 0.0162 | 0.0175 | 0.0234 | 0.0190 | 1.50 |
| Ca a | 0.5305 | 0.9925 | 0.9982 | 0.0144 | 0.0155 | 0.0190 | 0.0163 | 1.29 |
| Ca a | 0.0448 | 0.4954 | 0.9983 | 0.0142 | 0.0157 | 0.0191 | 0.0163 | 1.29 |
| Ag a | 0.5712 | 0.9403 | 0.4982 | 0.0226 | 0.0321 | 0.1103 | 0.0550 | 4.34 |
| Ag a | 0.5458 | 0.3130 | 0.5626 | 0.0245 | 0.0280 | 0.0419 | 0.0314 | 2.48 |
| Ag a | 0.0162 | 0.1977 | 0.6426 | 0.0260 | 0.0287 | 0.0716 | 0.0421 | 3.32 |
| Hg a | 0.0212 | 0.8857 | 0.5650 | 0.0244 | 0.0532 | 0.0611 | 0.0462 | 3.65 |

| T (K) | Mean U of Na | Mean U of Cl | Mean U of K | Mean U of Ca | Mean U of Ag | Mean U of Hg |
| --- | --- | --- | --- | --- | --- | --- |
| 0 | 0.0059 | 0.0044 | 0.0046 | 0.0031 | 0.0034 | 0.0027 |
| 100 | 0.0118 | 0.0100 | 0.0107 | 0.0066 | 0.0146 | 0.0156 |
| 200 | 0.0212 | 0.0184 | 0.0200 | 0.0118 | 0.0287 | 0.0309 |
| 300 | 0.0311 | 0.0272 | 0.0295 | 0.0174 | 0.0428 | 0.0462 |
| 400 | 0.0411 | 0.0360 | 0.0392 | 0.0230 | 0.0571 | 0.0616 |
| 600 | 0.0614 | 0.0538 | 0.0585 | 0.0342 | 0.0855 | 0.0924 |
| 900 | 0.0918 | 0.0805 | 0.0876 | 0.0512 | 0.1282 | 0.1386 |

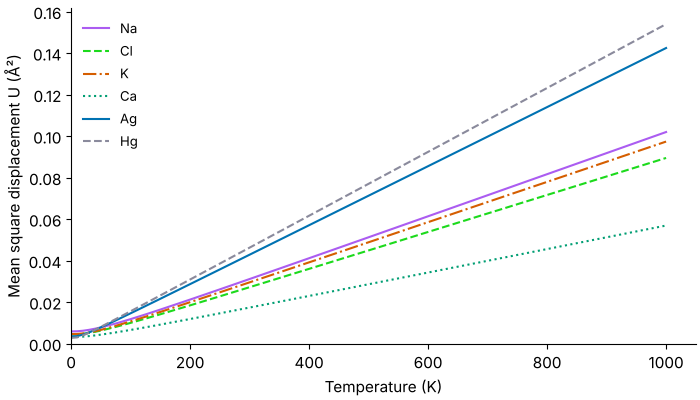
The harmonic mean square displacement along one direction in S68, averaged over directions and over each element's atoms. What remains at 0 K is zero-point motion.

#### The strongest X-ray line, worked through

For 0 0 1, d = 24.0803 Å, so 2θ = 3.67° and sin θ/λ = 0.0208 per Å. Each element's sum is over its atoms in the calculated cell of 46, and holds their phases and thermal factors.

| Element | f (electrons) | Sum, real part | Imaginary part |
| --- | --- | --- | --- |
| Na | 10.91 | −1.646 | −0.760 |
| Cl | 16.91 | 0.424 | 0.193 |
| K | 18.84 | −0.884 | −0.398 |
| Ca | 19.83 | 3.344 | 1.476 |
| Ag | 46.85 | −2.544 | −1.151 |
| Hg | 79.77 | −0.917 | −0.397 |

Adding f times each sum gives |F| = 168.2 electrons. The line's strength is |F|² times the number of equivalent reflections, 2, times the Lorentz and polarisation factor (1 + cos²2θ)/(sin²θ·cos θ) = 1951.5. Neutrons have the same form without the factor 1 + cos²2θ.

#### Lines

From 2θ = 3.1° to 70°, 395 distinct reflections reach 1% of the strongest for X-rays or for neutrons. These are the 150 strongest. Reflections that overlap are listed apart.

| h k l | d (Å) | 2θ (°) | Equivalents | X-ray F (electrons) | X-ray strength (strongest = 100) | Neutron F (fm) | Neutron strength (strongest = 100) |
| --- | --- | --- | --- | --- | --- | --- | --- |
| 0 0 1 | 24.0803 | 3.67 | 2 | 168.2 | 100.0 | 17.7 | 41.0 |
| 0 0 2 | 12.0401 | 7.34 | 2 | 135.3 | 16.1 | 15.5 | 7.9 |
| 0 0 3 | 8.0268 | 11.01 | 2 | 95.9 | 3.6 | 8.9 | 1.2 |
| 0 1 0 | 7.4834 | 11.82 | 2 | 96.9 | 3.2 | 18.5 | 4.3 |
| 0 1 −1 | 7.1537 | 12.36 | 2 | 104.8 | 3.4 | 13.8 | 2.2 |
| 1 1 0 | 5.0106 | 17.69 | 2 | 46.8 | 0.3 | 29.0 | 4.8 |
| 1 −1 0 | 5.0081 | 17.70 | 2 | 70.0 | 0.7 | 31.1 | 5.5 |
| 1 1 −1 | 4.9131 | 18.04 | 2 | 132.2 | 2.5 | 33.6 | 6.2 |
| 1 −1 1 | 4.9005 | 18.09 | 2 | 103.5 | 1.5 | 29.3 | 4.7 |
| 1 1 −4 | 3.8659 | 22.99 | 2 | 284.8 | 7.0 | 38.7 | 5.2 |
| 1 −1 4 | 3.8448 | 23.11 | 2 | 254.2 | 5.5 | 33.6 | 3.8 |
| 0 0 7 | 3.4400 | 25.88 | 2 | 56.5 | 0.2 | 35.6 | 3.5 |
| 0 2 −3 | 3.3961 | 26.22 | 2 | 57.7 | 0.2 | 47.8 | 6.1 |
| 0 2 3 | 3.3866 | 26.29 | 2 | 69.4 | 0.3 | 40.0 | 4.3 |
| 2 0 0 | 3.3714 | 26.41 | 2 | 137.9 | 1.2 | 77.9 | 15.9 |
| 2 0 −1 | 3.3421 | 26.65 | 2 | 179.2 | 2.0 | 59.2 | 9.1 |
| 2 0 1 | 3.3356 | 26.70 | 2 | 195.6 | 2.4 | 49.4 | 6.3 |
| −1 2 1 | 3.2414 | 27.50 | 2 | 65.6 | 0.3 | 56.2 | 7.7 |
| 1 2 1 | 3.2397 | 27.51 | 2 | 55.9 | 0.2 | 47.3 | 5.5 |
| 0 2 −4 | 3.1831 | 28.01 | 2 | 144.1 | 1.2 | 121.2 | 34.5 |
| 0 2 4 | 3.1727 | 28.10 | 2 | 138.9 | 1.1 | 43.1 | 4.3 |
| 2 1 0 | 3.0745 | 29.02 | 2 | 41.8 | 0.1 | 38.5 | 3.3 |
| 2 −1 0 | 3.0733 | 29.03 | 2 | 102.7 | 0.6 | 78.6 | 13.6 |
| 1 0 −7 | 3.0731 | 29.03 | 2 | 230.3 | 2.8 | 189.8 | 79.1 |
| 1 0 7 | 3.0555 | 29.20 | 2 | 299.8 | 4.7 | 214.6 | 100.0 |
| 2 1 −1 | 3.0528 | 29.23 | 2 | 153.8 | 1.2 | 85.8 | 16.0 |
| −2 1 1 | 3.0505 | 29.25 | 2 | 128.2 | 0.9 | 86.9 | 16.4 |
| 2 −1 1 | 3.0467 | 29.29 | 2 | 93.1 | 0.4 | 48.7 | 5.1 |
| 2 1 1 | 3.0466 | 29.29 | 2 | 76.7 | 0.3 | 65.1 | 9.2 |
| 1 2 −3 | 3.0373 | 29.38 | 2 | 193.5 | 1.9 | 133.7 | 38.4 |
| −1 2 3 | 3.0294 | 29.46 | 2 | 158.3 | 1.3 | 107.8 | 24.8 |
| 1 −2 3 | 3.0290 | 29.47 | 2 | 174.5 | 1.5 | 124.0 | 32.8 |
| 1 2 3 | 3.0232 | 29.52 | 2 | 175.2 | 1.6 | 119.1 | 30.2 |
| 2 1 −2 | 2.9846 | 29.91 | 2 | 102.0 | 0.5 | 45.5 | 4.3 |
| −2 1 2 | 2.9814 | 29.95 | 2 | 122.0 | 0.7 | 74.2 | 11.4 |
| 2 1 2 | 2.9732 | 30.03 | 2 | 98.1 | 0.5 | 73.6 | 11.2 |
| 2 1 −3 | 2.8787 | 31.04 | 2 | 105.8 | 0.5 | 69.5 | 9.3 |
| −2 1 3 | 2.8749 | 31.08 | 2 | 80.7 | 0.3 | 42.6 | 3.5 |
| −1 2 4 | 2.8745 | 31.09 | 2 | 224.1 | 2.3 | 142.4 | 39.1 |
| 1 2 4 | 2.8671 | 31.17 | 2 | 182.7 | 1.5 | 131.5 | 33.2 |
| 2 −1 3 | 2.8654 | 31.19 | 2 | 195.0 | 1.7 | 98.9 | 18.8 |
| 2 1 3 | 2.8634 | 31.21 | 2 | 77.5 | 0.3 | 58.7 | 6.6 |
| −1 1 7 | 2.8393 | 31.48 | 2 | 225.3 | 2.2 | 77.2 | 11.2 |
| 1 1 7 | 2.8258 | 31.64 | 2 | 194.1 | 1.6 | 63.2 | 7.5 |
| 1 0 −8 | 2.7559 | 32.46 | 2 | 112.7 | 0.5 | 60.9 | 6.6 |
| 2 1 −4 | 2.7469 | 32.57 | 2 | 84.1 | 0.3 | 48.0 | 4.1 |
| 0 2 −6 | 2.7418 | 32.63 | 2 | 64.3 | 0.2 | 48.1 | 4.1 |
| 1 2 −5 | 2.7151 | 32.96 | 2 | 137.7 | 0.8 | 69.1 | 8.3 |
| 1 −2 5 | 2.7057 | 33.08 | 2 | 133.1 | 0.7 | 78.5 | 10.6 |
| 2 1 −5 | 2.6009 | 34.46 | 2 | 80.1 | 0.2 | 47.2 | 3.6 |
| 1 1 −8 | 2.5891 | 34.62 | 2 | 198.5 | 1.4 | 78.7 | 9.8 |
| −1 1 8 | 2.5831 | 34.70 | 2 | 276.1 | 2.7 | 93.4 | 13.7 |
| 1 −1 8 | 2.5767 | 34.79 | 2 | 187.7 | 1.3 | 64.9 | 6.6 |
| 1 1 8 | 2.5715 | 34.86 | 2 | 254.7 | 2.3 | 79.1 | 9.8 |
| 2 2 0 | 2.5053 | 35.81 | 2 | 98.0 | 0.3 | 66.2 | 6.5 |
| 2 −2 0 | 2.5041 | 35.83 | 2 | 56.2 | 0.1 | 46.6 | 3.2 |
| −2 2 1 | 2.4914 | 36.02 | 2 | 219.8 | 1.6 | 72.6 | 7.8 |
| 2 2 1 | 2.4899 | 36.04 | 2 | 158.1 | 0.8 | 47.5 | 3.3 |
| −2 2 2 | 2.4530 | 36.60 | 2 | 230.9 | 1.7 | 78.1 | 8.7 |
| 2 2 2 | 2.4490 | 36.67 | 2 | 218.0 | 1.5 | 74.8 | 8.0 |
| 2 0 −7 | 2.4164 | 37.18 | 2 | 193.5 | 1.2 | 88.5 | 10.9 |
| 2 0 7 | 2.3994 | 37.45 | 2 | 221.5 | 1.5 | 99.8 | 13.6 |
| 2 2 −3 | 2.3968 | 37.49 | 2 | 197.5 | 1.2 | 96.4 | 12.7 |
| 2 −2 3 | 2.3885 | 37.63 | 2 | 206.4 | 1.3 | 102.6 | 14.3 |
| 1 2 7 | 2.3632 | 38.05 | 2 | 119.7 | 0.4 | 58.0 | 4.5 |
| −1 1 9 | 2.3627 | 38.06 | 2 | 193.2 | 1.1 | 66.1 | 5.8 |
| 1 1 9 | 2.3526 | 38.22 | 2 | 191.6 | 1.1 | 59.9 | 4.7 |
| 0 2 −8 | 2.3496 | 38.28 | 2 | 161.8 | 0.8 | 53.0 | 3.7 |
| 0 2 8 | 2.3411 | 38.42 | 2 | 245.5 | 1.7 | 120.4 | 18.9 |
| 1 3 0 | 2.3399 | 38.44 | 2 | 282.1 | 2.3 | 110.0 | 15.8 |
| 1 −3 0 | 2.3392 | 38.45 | 2 | 250.9 | 1.8 | 104.7 | 14.3 |
| 1 3 −1 | 2.3302 | 38.61 | 2 | 182.8 | 0.9 | 65.1 | 5.5 |
| 1 −3 1 | 2.3284 | 38.64 | 2 | 167.7 | 0.8 | 68.1 | 6.0 |
| −1 3 1 | 2.3280 | 38.65 | 2 | 123.8 | 0.4 | 71.9 | 6.7 |
| 1 3 1 | 2.3276 | 38.65 | 2 | 66.6 | 0.1 | 53.3 | 3.7 |
| 2 2 −4 | 2.3194 | 38.79 | 2 | 177.7 | 0.9 | 120.7 | 18.7 |
| −2 2 4 | 2.3143 | 38.88 | 2 | 258.2 | 1.9 | 91.0 | 10.6 |
| 2 −2 4 | 2.3097 | 38.96 | 2 | 186.5 | 1.0 | 115.6 | 17.0 |
| 2 2 4 | 2.3067 | 39.02 | 2 | 318.4 | 2.8 | 117.6 | 17.6 |
| 1 3 −2 | 2.2995 | 39.14 | 2 | 206.0 | 1.2 | 65.3 | 5.4 |
| 1 −3 2 | 2.2966 | 39.19 | 2 | 197.9 | 1.1 | 68.8 | 6.0 |
| 2 0 −8 | 2.2533 | 39.98 | 2 | 118.1 | 0.4 | 71.4 | 6.2 |
| 1 3 −3 | 2.2500 | 40.04 | 2 | 183.1 | 0.9 | 61.7 | 4.6 |
| 1 −3 3 | 2.2463 | 40.11 | 2 | 194.0 | 1.0 | 71.7 | 6.2 |
| 2 0 8 | 2.2375 | 40.27 | 2 | 127.2 | 0.4 | 72.1 | 6.2 |
| 0 2 −9 | 2.1802 | 41.38 | 2 | 200.7 | 1.0 | 66.3 | 5.0 |
| 3 1 −4 | 2.0322 | 44.55 | 2 | 306.1 | 1.9 | 116.1 | 13.5 |
| −3 1 4 | 2.0304 | 44.59 | 2 | 161.7 | 0.5 | 121.6 | 14.8 |
| 0 2 −10 | 2.0283 | 44.64 | 2 | 373.7 | 2.9 | 196.9 | 38.8 |
| 3 −1 4 | 2.0230 | 44.76 | 2 | 220.6 | 1.0 | 81.7 | 6.6 |
| 3 1 4 | 2.0222 | 44.78 | 2 | 187.2 | 0.7 | 124.1 | 15.3 |
| 0 2 10 | 2.0216 | 44.80 | 2 | 141.3 | 0.4 | 102.4 | 10.4 |
| 1 1 −11 | 2.0117 | 45.03 | 2 | 170.3 | 0.6 | 73.6 | 5.3 |
| 3 1 −5 | 1.9712 | 46.00 | 2 | 223.6 | 1.0 | 94.4 | 8.5 |
| −3 1 5 | 1.9692 | 46.05 | 2 | 168.9 | 0.5 | 77.2 | 5.6 |
| 3 −1 5 | 1.9609 | 46.26 | 2 | 211.8 | 0.8 | 94.5 | 8.4 |
| −1 2 10 | 1.9394 | 46.80 | 2 | 82.7 | 0.1 | 61.0 | 3.4 |
| 1 2 10 | 1.9334 | 46.96 | 2 | 76.9 | 0.1 | 65.4 | 3.9 |
| 3 1 −6 | 1.9034 | 47.74 | 2 | 180.2 | 0.6 | 82.6 | 6.1 |
| −2 3 4 | 1.9028 | 47.76 | 2 | 114.2 | 0.2 | 77.1 | 5.3 |
| −3 1 6 | 1.9013 | 47.80 | 2 | 220.6 | 0.9 | 95.6 | 8.1 |
| 2 3 4 | 1.8988 | 47.87 | 2 | 114.0 | 0.2 | 68.2 | 4.1 |
| 0 2 −11 | 1.8925 | 48.04 | 2 | 38.3 | 0.0 | 61.2 | 3.3 |
| 3 −1 6 | 1.8923 | 48.04 | 2 | 226.8 | 0.9 | 115.3 | 11.7 |
| 3 1 6 | 1.8910 | 48.08 | 2 | 193.6 | 0.6 | 105.8 | 9.9 |
| 3 0 −7 | 1.8877 | 48.17 | 2 | 113.2 | 0.2 | 72.2 | 4.6 |
| 0 2 11 | 1.8865 | 48.20 | 2 | 217.5 | 0.8 | 171.0 | 25.7 |
| 3 0 7 | 1.8755 | 48.50 | 2 | 91.7 | 0.1 | 70.8 | 4.4 |
| −3 2 3 | 1.8749 | 48.52 | 2 | 83.4 | 0.1 | 61.3 | 3.3 |
| 0 4 0 | 1.8709 | 48.63 | 2 | 154.2 | 0.4 | 102.5 | 9.1 |
| 0 4 −1 | 1.8658 | 48.77 | 2 | 98.6 | 0.2 | 61.5 | 3.3 |
| 3 2 −4 | 1.8397 | 49.51 | 2 | 109.2 | 0.2 | 67.5 | 3.8 |
| 3 −2 4 | 1.8325 | 49.72 | 2 | 106.3 | 0.2 | 69.6 | 4.0 |
| −3 1 7 | 1.8294 | 49.81 | 2 | 48.4 | 0.0 | 87.4 | 6.3 |
| 1 2 −11 | 1.8251 | 49.93 | 2 | 112.2 | 0.2 | 106.8 | 9.4 |
| 0 4 −3 | 1.8235 | 49.98 | 2 | 134.8 | 0.3 | 67.6 | 3.8 |
| 3 −1 7 | 1.8200 | 50.08 | 2 | 119.1 | 0.2 | 74.5 | 4.6 |
| 1 −2 11 | 1.8191 | 50.11 | 2 | 115.3 | 0.2 | 106.5 | 9.3 |
| 3 1 7 | 1.8186 | 50.12 | 2 | 21.2 | 0.0 | 65.0 | 3.5 |
| 1 4 0 | 1.8030 | 50.58 | 2 | 186.3 | 0.5 | 158.8 | 20.4 |
| 1 −4 0 | 1.8025 | 50.60 | 2 | 131.9 | 0.3 | 144.0 | 16.8 |
| 2 1 11 | 1.7766 | 51.39 | 2 | 109.1 | 0.2 | 79.0 | 4.9 |
| 0 2 −12 | 1.7711 | 51.56 | 2 | 163.7 | 0.4 | 84.6 | 5.6 |
| 3 1 −8 | 1.7576 | 51.99 | 2 | 11.1 | 0.0 | 68.6 | 3.6 |
| 2 3 −7 | 1.7382 | 52.61 | 2 | 112.2 | 0.2 | 100.3 | 7.6 |
| 2 −3 7 | 1.7312 | 52.84 | 2 | 73.1 | 0.1 | 87.5 | 5.8 |
| 2 3 7 | 1.7273 | 52.97 | 2 | 81.7 | 0.1 | 79.4 | 4.7 |
| 0 0 14 | 1.7200 | 53.21 | 2 | 23.4 | 0.0 | 105.3 | 8.3 |
| 3 3 0 | 1.6702 | 54.93 | 2 | 66.9 | 0.1 | 67.7 | 3.2 |
| −2 3 8 | 1.6696 | 54.95 | 2 | 70.3 | 0.1 | 89.8 | 5.7 |
| 1 0 −14 | 1.6695 | 54.95 | 2 | 121.7 | 0.2 | 103.0 | 7.5 |
| −3 3 1 | 1.6657 | 55.09 | 2 | 41.1 | 0.0 | 69.8 | 3.4 |
| 1 0 14 | 1.6638 | 55.16 | 2 | 87.4 | 0.1 | 103.3 | 7.5 |
| −2 2 11 | 1.6504 | 55.64 | 2 | 59.9 | 0.0 | 84.8 | 5.0 |
| 0 4 −7 | 1.6461 | 55.80 | 2 | 61.1 | 0.0 | 112.4 | 8.7 |
| 4 −1 0 | 1.6443 | 55.87 | 2 | 144.4 | 0.3 | 111.3 | 8.5 |
| 2 2 11 | 1.6422 | 55.95 | 2 | 49.8 | 0.0 | 90.1 | 5.6 |
| 4 1 −1 | 1.6417 | 55.96 | 2 | 70.5 | 0.1 | 83.0 | 4.7 |
| 0 4 7 | 1.6410 | 55.99 | 2 | 214.8 | 0.6 | 177.4 | 21.6 |
| 4 −1 3 | 1.6090 | 57.21 | 2 | 75.4 | 0.1 | 69.7 | 3.2 |
| 1 4 −7 | 1.6005 | 57.54 | 2 | 102.0 | 0.1 | 115.4 | 8.8 |
| 1 −4 7 | 1.5977 | 57.65 | 2 | 147.3 | 0.2 | 119.4 | 9.3 |
| 2 0 −14 | 1.5366 | 60.17 | 2 | 231.0 | 0.6 | 124.9 | 9.6 |
| 2 0 14 | 1.5278 | 60.56 | 2 | 260.7 | 0.7 | 153.3 | 14.3 |
| 2 4 −6 | 1.5187 | 60.96 | 2 | 165.4 | 0.3 | 74.7 | 3.4 |
| 3 3 −7 | 1.5070 | 61.48 | 2 | 171.7 | 0.3 | 111.0 | 7.3 |
| 3 −3 7 | 1.5002 | 61.79 | 2 | 134.2 | 0.2 | 80.6 | 3.8 |
| 4 2 4 | 1.4866 | 62.42 | 2 | 201.1 | 0.4 | 88.4 | 4.5 |
| −2 4 7 | 1.4772 | 62.86 | 2 | 88.5 | 0.1 | 105.3 | 6.4 |
| 2 4 7 | 1.4738 | 63.02 | 2 | 72.5 | 0.0 | 116.3 | 7.8 |

### Limits

As a test, six supercells were drawn from the harmonic phonons' own distribution of displacements, with zero-point motion. This is the rms force that the harmonic constants miss in them, as a share of the whole, at the first of 100, 300 and 600 K where it passes 40%. The test's supercell is smaller than the phonons', and has harmonic constants of its own. A large share need not shift an element's mean frequency much.

| T (K) | All atoms of S68 | Na | Cl | K | Ca | Ag | Hg |
| --- | --- | --- | --- | --- | --- | --- | --- |
| 100 | 24% | 29% | 23% | 24% | 21% | 42% | 45% |
| 300 | 46% | 52% | 40% | 40% | 36% | 73% | 83% |

Texture, absorption, anomalous scattering and diffuse scattering are left out. The peaks' angles have no error bar, since the learned potential's relaxed structure is too far from DFT's for their lines to be compared. The neutron pattern is the nuclei's alone, with no magnetic lines. Neutrons are strongly absorbed by natural Hg, and that absorption is left out. For these phonons DFT's structure of S68 was relaxed afresh in the learned potential, which changed it by 0.4% in volume and up to 0.44 Å in an atom's place. Only the thermal motion and expansion come from the result, which can differ from the search's structure too. In S68 46% of the rms force at 300 K isn't harmonic, so its values at that temperature and above are rough. For Hg in S68 45% of the rms force isn't harmonic at 100 K, so that element's motion is rough from there. No separate long-range electric term is added to the phonons, so the splitting of longitudinal from transverse optical modes is missing at Γ and rough near it.

Relaxed in the learned potential, S68 has the same structure as S56, with no atom over 0.01 Å from its counterpart. So the thermal motion and expansion here are that one structure's, and can't tell those polymorphs apart.

The expansion behind the warm cell proved to hang on the size of the strains used to find it, so that cell and its lines' angles are rough.

## Local structure and the atoms' vibrations of polymorph S68

The phonons here are calculated in the learned interatomic potential that was used for the structure search.

Total scattering and X-ray absorption fine structure see distances between atoms, blurred by vibration. Neighbours tend to move together, so the blur is less than their separate motions would give. For two atoms joined by the unit vector d, the mean square relative displacement is σ² = d·U₁·d + d·U₂·d − 2⟨(d·u₁)(d·u₂)⟩, where U is an atom's own mean square displacement and the last term is summed over all the phonons with their phases.

### Polymorph S68

The phonons are the learned potential's, from a supercell of 1702 atoms and a mesh of 12×10×4 wave vectors. Distances are those of its static structure, with no thermal expansion.

#### Near contacts

Each row is a set of contacts that symmetry makes equal, in the first shell of its two elements. Two elements are listed if their shortest distance is within 1.25 times the larger of their nearest-neighbour distances. A shell ends at the widest gap in their distances that begins within 1.35 times the shortest. σ² is in Å². The last column is the share of the two atoms' separate motion at 300 K that their moving together removes.

| Pair | Length (Å) | In the primitive cell | σ² at 20 K | σ² at 100 K | σ² at 200 K | σ² at 300 K | σ² at 450 K | σ² at 600 K | Correlation |
| --- | --- | --- | --- | --- | --- | --- | --- | --- | --- |
| Na–Cl | 2.706 | 1 | 0.0062 | 0.0077 | 0.0118 | 0.0165 | 0.0240 | 0.0316 | 62% |
| Na–Cl | 2.711 | 1 | 0.0064 | 0.0079 | 0.0121 | 0.0171 | 0.0248 | 0.0327 | 67% |
| Na–Cl | 2.714 | 1 | 0.0062 | 0.0077 | 0.0118 | 0.0166 | 0.0240 | 0.0317 | 62% |
| Na–Cl | 2.725 | 1 | 0.0064 | 0.0082 | 0.0126 | 0.0178 | 0.0258 | 0.0341 | 64% |
| Na–Cl | 2.727 | 1 | 0.0066 | 0.0083 | 0.0128 | 0.0180 | 0.0263 | 0.0346 | 65% |
| Na–Cl | 2.737 | 1 | 0.0067 | 0.0086 | 0.0134 | 0.0189 | 0.0275 | 0.0363 | 66% |
| Na–Cl | 2.766 | 1 | 0.0073 | 0.0095 | 0.0153 | 0.0217 | 0.0318 | 0.0420 | 61% |
| Na–Cl | 2.819 | 1 | 0.0092 | 0.0133 | 0.0226 | 0.0327 | 0.0482 | 0.0639 | 59% |
| Na–Cl | 2.820 | 1 | 0.0082 | 0.0114 | 0.0189 | 0.0272 | 0.0401 | 0.0530 | 54% |
| Na–Cl | 2.831 | 1 | 0.0084 | 0.0121 | 0.0203 | 0.0293 | 0.0431 | 0.0571 | 51% |
| Na–Cl | 2.839 | 1 | 0.0082 | 0.0113 | 0.0187 | 0.0268 | 0.0395 | 0.0522 | 53% |
| Na–Cl | 3.089 | 1 | 0.0135 | 0.0277 | 0.0514 | 0.0759 | 0.1130 | 0.1503 | 9% |
| Na–Ag | 3.244 | 1 | 0.0063 | 0.0101 | 0.0174 | 0.0252 | 0.0372 | 0.0493 | 45% |
| Na–Ag | 3.663 | 1 | 0.0088 | 0.0190 | 0.0352 | 0.0519 | 0.0773 | 0.1027 | 33% |
| Na–Ag | 3.728 | 1 | 0.0076 | 0.0145 | 0.0261 | 0.0383 | 0.0569 | 0.0755 | 36% |
| Na–Ag | 3.928 | 1 | 0.0093 | 0.0197 | 0.0364 | 0.0537 | 0.0800 | 0.1064 | 30% |
| Na–Ag | 4.029 | 1 | 0.0109 | 0.0252 | 0.0474 | 0.0702 | 0.1047 | 0.1393 | 30% |
| K–Cl | 2.945 | 1 | 0.0048 | 0.0059 | 0.0090 | 0.0127 | 0.0185 | 0.0243 | 73% |
| K–Cl | 2.975 | 1 | 0.0050 | 0.0062 | 0.0095 | 0.0134 | 0.0195 | 0.0257 | 67% |
| K–Cl | 2.984 | 1 | 0.0050 | 0.0062 | 0.0095 | 0.0134 | 0.0195 | 0.0257 | 66% |
| K–Cl | 3.033 | 1 | 0.0056 | 0.0074 | 0.0120 | 0.0171 | 0.0250 | 0.0330 | 63% |
| K–Cl | 3.055 | 1 | 0.0056 | 0.0074 | 0.0119 | 0.0170 | 0.0250 | 0.0330 | 60% |
| K–Cl | 3.063 | 1 | 0.0059 | 0.0079 | 0.0129 | 0.0185 | 0.0271 | 0.0359 | 61% |
| K–Cl | 3.072 | 1 | 0.0061 | 0.0083 | 0.0136 | 0.0196 | 0.0287 | 0.0380 | 64% |
| K–Cl | 3.099 | 1 | 0.0062 | 0.0087 | 0.0144 | 0.0207 | 0.0305 | 0.0404 | 57% |
| K–Cl | 3.173 | 1 | 0.0074 | 0.0112 | 0.0193 | 0.0281 | 0.0416 | 0.0552 | 55% |
| K–Cl | 3.188 | 1 | 0.0074 | 0.0119 | 0.0208 | 0.0304 | 0.0449 | 0.0596 | 49% |
| K–Cl | 3.189 | 1 | 0.0075 | 0.0118 | 0.0205 | 0.0298 | 0.0442 | 0.0586 | 50% |
| K–Cl | 3.296 | 1 | 0.0094 | 0.0172 | 0.0314 | 0.0462 | 0.0687 | 0.0913 | 34% |
| K–Cl | 3.407 | 1 | 0.0118 | 0.0254 | 0.0477 | 0.0706 | 0.1053 | 0.1401 | 11% |
| K–Cl | 3.434 | 1 | 0.0116 | 0.0261 | 0.0491 | 0.0728 | 0.1086 | 0.1445 | 5% |
| Ca–Cl | 2.663 | 1 | 0.0036 | 0.0040 | 0.0054 | 0.0072 | 0.0103 | 0.0134 | 81% |
| Ca–Cl | 2.678 | 1 | 0.0036 | 0.0040 | 0.0054 | 0.0073 | 0.0103 | 0.0135 | 75% |
| Ca–Cl | 2.687 | 1 | 0.0038 | 0.0043 | 0.0059 | 0.0081 | 0.0115 | 0.0151 | 78% |
| Ca–Cl | 2.689 | 1 | 0.0038 | 0.0042 | 0.0059 | 0.0080 | 0.0114 | 0.0149 | 78% |
| Ca–Cl | 2.704 | 1 | 0.0039 | 0.0043 | 0.0060 | 0.0082 | 0.0117 | 0.0154 | 76% |
| Ca–Cl | 2.705 | 1 | 0.0038 | 0.0042 | 0.0058 | 0.0079 | 0.0113 | 0.0148 | 72% |
| Ca–Cl | 2.705 | 1 | 0.0038 | 0.0042 | 0.0059 | 0.0080 | 0.0114 | 0.0150 | 75% |
| Ca–Cl | 2.708 | 1 | 0.0038 | 0.0042 | 0.0059 | 0.0080 | 0.0114 | 0.0149 | 72% |
| Ca–Cl | 2.710 | 1 | 0.0038 | 0.0043 | 0.0059 | 0.0081 | 0.0115 | 0.0151 | 72% |
| Ca–Cl | 2.710 | 1 | 0.0040 | 0.0044 | 0.0063 | 0.0086 | 0.0123 | 0.0161 | 76% |
| Ca–Cl | 2.713 | 1 | 0.0038 | 0.0043 | 0.0060 | 0.0081 | 0.0116 | 0.0152 | 71% |
| Ca–Cl | 2.714 | 1 | 0.0039 | 0.0043 | 0.0061 | 0.0083 | 0.0118 | 0.0155 | 76% |
| Ca–Cl | 2.722 | 1 | 0.0040 | 0.0046 | 0.0065 | 0.0089 | 0.0128 | 0.0168 | 72% |
| Ca–Cl | 2.723 | 1 | 0.0039 | 0.0044 | 0.0062 | 0.0085 | 0.0122 | 0.0160 | 76% |
| Ca–Cl | 2.726 | 1 | 0.0039 | 0.0044 | 0.0062 | 0.0084 | 0.0121 | 0.0158 | 71% |
| Ca–Cl | 2.726 | 1 | 0.0040 | 0.0045 | 0.0065 | 0.0089 | 0.0127 | 0.0167 | 76% |
| Ca–Cl | 2.727 | 1 | 0.0040 | 0.0046 | 0.0065 | 0.0090 | 0.0129 | 0.0169 | 74% |
| Ca–Cl | 2.727 | 1 | 0.0042 | 0.0048 | 0.0070 | 0.0097 | 0.0140 | 0.0184 | 74% |
| Ca–Cl | 2.731 | 1 | 0.0039 | 0.0044 | 0.0063 | 0.0086 | 0.0123 | 0.0161 | 70% |
| Ca–Cl | 2.734 | 1 | 0.0040 | 0.0045 | 0.0064 | 0.0088 | 0.0126 | 0.0165 | 76% |
| Ca–Cl | 2.735 | 1 | 0.0040 | 0.0045 | 0.0064 | 0.0087 | 0.0125 | 0.0164 | 71% |
| Ca–Cl | 2.735 | 1 | 0.0041 | 0.0047 | 0.0067 | 0.0092 | 0.0132 | 0.0173 | 76% |
| Ca–Cl | 2.739 | 1 | 0.0042 | 0.0049 | 0.0071 | 0.0098 | 0.0142 | 0.0186 | 72% |
| Ca–Cl | 2.740 | 1 | 0.0041 | 0.0046 | 0.0066 | 0.0090 | 0.0130 | 0.0170 | 76% |
| Ca–Cl | 2.742 | 1 | 0.0041 | 0.0047 | 0.0068 | 0.0094 | 0.0136 | 0.0178 | 70% |
| Ca–Cl | 2.742 | 1 | 0.0041 | 0.0046 | 0.0066 | 0.0091 | 0.0130 | 0.0171 | 70% |
| Ca–Cl | 2.742 | 1 | 0.0040 | 0.0046 | 0.0065 | 0.0090 | 0.0129 | 0.0169 | 70% |
| Ca–Cl | 2.743 | 1 | 0.0040 | 0.0046 | 0.0065 | 0.0089 | 0.0128 | 0.0168 | 70% |
| Ca–Cl | 2.745 | 1 | 0.0042 | 0.0048 | 0.0069 | 0.0096 | 0.0138 | 0.0181 | 75% |
| Ca–Cl | 2.745 | 1 | 0.0041 | 0.0046 | 0.0066 | 0.0090 | 0.0130 | 0.0170 | 71% |
| Ca–Cl | 2.747 | 1 | 0.0040 | 0.0046 | 0.0066 | 0.0091 | 0.0130 | 0.0171 | 69% |
| Ca–Cl | 2.748 | 1 | 0.0041 | 0.0047 | 0.0068 | 0.0094 | 0.0135 | 0.0177 | 70% |
| Ca–Cl | 2.749 | 1 | 0.0041 | 0.0047 | 0.0068 | 0.0093 | 0.0134 | 0.0176 | 69% |
| Ca–Cl | 2.749 | 1 | 0.0042 | 0.0048 | 0.0070 | 0.0096 | 0.0138 | 0.0181 | 74% |
| Ca–Cl | 2.749 | 1 | 0.0042 | 0.0049 | 0.0070 | 0.0097 | 0.0140 | 0.0184 | 68% |
| Ca–Cl | 2.751 | 1 | 0.0041 | 0.0047 | 0.0068 | 0.0094 | 0.0135 | 0.0178 | 70% |
| Ca–Cl | 2.753 | 1 | 0.0043 | 0.0050 | 0.0073 | 0.0101 | 0.0146 | 0.0192 | 73% |
| Ca–Cl | 2.753 | 1 | 0.0042 | 0.0048 | 0.0070 | 0.0097 | 0.0139 | 0.0183 | 70% |
| Ca–Cl | 2.754 | 1 | 0.0043 | 0.0049 | 0.0072 | 0.0099 | 0.0143 | 0.0188 | 73% |
| Ca–Cl | 2.754 | 1 | 0.0042 | 0.0048 | 0.0069 | 0.0095 | 0.0136 | 0.0179 | 69% |
| Ca–Cl | 2.758 | 1 | 0.0044 | 0.0052 | 0.0077 | 0.0106 | 0.0154 | 0.0202 | 74% |
| Ca–Cl | 2.758 | 1 | 0.0042 | 0.0049 | 0.0071 | 0.0098 | 0.0141 | 0.0185 | 70% |
| Ca–Cl | 2.758 | 1 | 0.0043 | 0.0049 | 0.0072 | 0.0099 | 0.0143 | 0.0188 | 73% |
| Ca–Cl | 2.759 | 1 | 0.0042 | 0.0048 | 0.0070 | 0.0096 | 0.0139 | 0.0182 | 71% |
| Ca–Cl | 2.760 | 1 | 0.0044 | 0.0052 | 0.0077 | 0.0107 | 0.0155 | 0.0204 | 70% |
| Ca–Cl | 2.762 | 1 | 0.0043 | 0.0050 | 0.0074 | 0.0102 | 0.0147 | 0.0193 | 73% |
| Ca–Cl | 2.763 | 1 | 0.0042 | 0.0049 | 0.0071 | 0.0098 | 0.0141 | 0.0185 | 68% |
| Ca–Cl | 2.765 | 1 | 0.0043 | 0.0049 | 0.0072 | 0.0099 | 0.0143 | 0.0188 | 68% |
| Ca–Cl | 2.767 | 1 | 0.0043 | 0.0050 | 0.0073 | 0.0101 | 0.0146 | 0.0192 | 69% |
| Ca–Cl | 2.771 | 1 | 0.0043 | 0.0051 | 0.0076 | 0.0105 | 0.0152 | 0.0199 | 67% |
| Ca–Cl | 2.772 | 1 | 0.0044 | 0.0052 | 0.0076 | 0.0106 | 0.0153 | 0.0202 | 72% |
| Ca–Cl | 2.773 | 1 | 0.0043 | 0.0050 | 0.0074 | 0.0102 | 0.0148 | 0.0194 | 67% |
| Ca–Cl | 2.779 | 1 | 0.0044 | 0.0051 | 0.0075 | 0.0104 | 0.0150 | 0.0197 | 68% |
| Ca–Cl | 2.780 | 1 | 0.0044 | 0.0052 | 0.0077 | 0.0106 | 0.0154 | 0.0202 | 65% |
| Ca–Cl | 2.783 | 1 | 0.0044 | 0.0051 | 0.0075 | 0.0105 | 0.0151 | 0.0199 | 68% |
| Ca–Cl | 2.793 | 1 | 0.0046 | 0.0054 | 0.0081 | 0.0114 | 0.0164 | 0.0217 | 67% |
| Ca–Cl | 2.916 | 1 | 0.0064 | 0.0094 | 0.0159 | 0.0231 | 0.0340 | 0.0450 | 57% |
| Ca–Cl | 2.920 | 1 | 0.0059 | 0.0082 | 0.0136 | 0.0195 | 0.0287 | 0.0380 | 51% |
| Ca–Cl | 2.945 | 1 | 0.0071 | 0.0112 | 0.0195 | 0.0283 | 0.0419 | 0.0556 | 44% |
| Ca–Cl | 2.953 | 1 | 0.0069 | 0.0110 | 0.0191 | 0.0277 | 0.0410 | 0.0544 | 49% |
| Ca–Cl | 2.970 | 1 | 0.0071 | 0.0111 | 0.0193 | 0.0280 | 0.0414 | 0.0550 | 41% |
| Ca–Cl | 3.151 | 1 | 0.0131 | 0.0331 | 0.0631 | 0.0938 | 0.1400 | 0.1865 | −17% |
| Ag–Cl | 2.617 | 1 | 0.0042 | 0.0062 | 0.0104 | 0.0150 | 0.0221 | 0.0292 | 74% |
| Ag–Cl | 2.623 | 1 | 0.0041 | 0.0061 | 0.0102 | 0.0147 | 0.0216 | 0.0286 | 71% |
| Ag–Cl | 2.660 | 1 | 0.0044 | 0.0068 | 0.0117 | 0.0169 | 0.0250 | 0.0331 | 69% |
| Ag–Cl | 2.684 | 1 | 0.0050 | 0.0088 | 0.0156 | 0.0228 | 0.0338 | 0.0449 | 57% |
| Ag–Cl | 2.690 | 1 | 0.0049 | 0.0082 | 0.0144 | 0.0209 | 0.0310 | 0.0411 | 71% |
| Ag–Cl | 2.700 | 1 | 0.0048 | 0.0083 | 0.0146 | 0.0213 | 0.0315 | 0.0418 | 53% |
| Ag–Cl | 2.702 | 1 | 0.0050 | 0.0081 | 0.0142 | 0.0207 | 0.0306 | 0.0406 | 62% |
| Ag–Cl | 2.706 | 1 | 0.0051 | 0.0088 | 0.0156 | 0.0227 | 0.0337 | 0.0447 | 60% |
| Ag–Cl | 2.730 | 1 | 0.0057 | 0.0120 | 0.0220 | 0.0323 | 0.0481 | 0.0639 | 66% |
| Ag–Cl | 2.748 | 1 | 0.0057 | 0.0100 | 0.0179 | 0.0263 | 0.0390 | 0.0518 | 58% |
| Ag–Cl | 2.750 | 1 | 0.0054 | 0.0098 | 0.0175 | 0.0257 | 0.0381 | 0.0506 | 54% |
| Ag–Cl | 2.760 | 1 | 0.0064 | 0.0128 | 0.0234 | 0.0345 | 0.0514 | 0.0683 | 49% |
| Ag–Cl | 2.809 | 1 | 0.0076 | 0.0186 | 0.0352 | 0.0521 | 0.0778 | 0.1035 | 53% |
| Ag–Cl | 2.810 | 1 | 0.0058 | 0.0118 | 0.0216 | 0.0318 | 0.0473 | 0.0629 | 42% |
| Ag–Cl | 2.845 | 1 | 0.0064 | 0.0130 | 0.0238 | 0.0351 | 0.0522 | 0.0695 | 41% |
| Ag–Cl | 2.909 | 1 | 0.0086 | 0.0220 | 0.0419 | 0.0623 | 0.0930 | 0.1238 | 36% |
| Hg–Cl | 2.724 | 1 | 0.0040 | 0.0063 | 0.0108 | 0.0157 | 0.0232 | 0.0308 | 81% |
| Hg–Cl | 2.851 | 1 | 0.0046 | 0.0082 | 0.0147 | 0.0215 | 0.0318 | 0.0423 | 64% |
| Hg–Cl | 2.887 | 1 | 0.0046 | 0.0086 | 0.0153 | 0.0224 | 0.0333 | 0.0442 | 60% |
| Hg–Cl | 3.147 | 1 | 0.0098 | 0.0290 | 0.0561 | 0.0836 | 0.1251 | 0.1666 | 9% |
| Hg–Cl | 3.152 | 1 | 0.0061 | 0.0143 | 0.0268 | 0.0397 | 0.0592 | 0.0788 | 47% |
| Hg–Cl | 3.365 | 1 | 0.0074 | 0.0193 | 0.0367 | 0.0545 | 0.0814 | 0.1084 | 33% |
| K–Ag | 3.645 | 1 | 0.0071 | 0.0157 | 0.0295 | 0.0437 | 0.0651 | 0.0867 | 40% |
| K–Ag | 3.953 | 1 | 0.0084 | 0.0210 | 0.0400 | 0.0594 | 0.0887 | 0.1181 | 28% |
| K–Ag | 4.275 | 1 | 0.0082 | 0.0189 | 0.0357 | 0.0530 | 0.0791 | 0.1053 | 25% |
| Ag–Ag | 3.099 | 1 | 0.0050 | 0.0123 | 0.0235 | 0.0349 | 0.0522 | 0.0695 | 37% |
| Ag–Hg | 2.973 | 1 | 0.0047 | 0.0132 | 0.0255 | 0.0380 | 0.0568 | 0.0757 | 56% |
| Ag–Hg | 3.197 | 1 | 0.0111 | 0.0438 | 0.0867 | 0.1299 | 0.1947 | 0.2595 | 15% |

Where a shell is narrow, a measurement sees its thermal σ² and the static variance of its lengths added together. By kind, and split at any gap of over 0.2 Å, these are:

| Pair | Contacts in the primitive cell | Mean length (Å) | Static variance (Å²) | Thermal σ² at 20 K (Å²) | At 300 K | Range of lengths (Å) | Range of σ² at 300 K |
| --- | --- | --- | --- | --- | --- | --- | --- |
| Na–Cl from 2.71 Å | 11 | 2.763 | 0.0026 | 0.0073 | 0.0220 | 2.706 to 2.839 | 0.0165 to 0.0327 |
| Na–Cl from 3.09 Å | 1 | 3.089 | 0.0000 | 0.0135 | 0.0759 | 3.089 to 3.089 | 0.0759 to 0.0759 |
| Na–Ag from 3.24 Å | 1 | 3.244 | 0.0000 | 0.0063 | 0.0252 | 3.244 to 3.244 | 0.0252 to 0.0252 |
| Na–Ag from 3.66 Å | 4 | 3.837 | 0.0218 | 0.0091 | 0.0535 | 3.663 to 4.029 | 0.0383 to 0.0702 |
| K–Cl | 14 | 3.137 | 0.0220 | 0.0071 | 0.0293 | 2.945 to 3.434 | 0.0127 to 0.0728 |
| Ca–Cl | 62 | 2.762 | 0.0062 | 0.0045 | 0.0119 | 2.663 to 3.151 | 0.0072 to 0.0938 |
| Ag–Cl | 16 | 2.734 | 0.0059 | 0.0056 | 0.0284 | 2.617 to 2.909 | 0.0147 to 0.0623 |
| Hg–Cl from 2.72 Å | 3 | 2.821 | 0.0049 | 0.0044 | 0.0199 | 2.724 to 2.887 | 0.0157 to 0.0224 |
| Hg–Cl from 3.15 Å | 2 | 3.149 | 0.0000 | 0.0079 | 0.0617 | 3.147 to 3.152 | 0.0397 to 0.0836 |
| Hg–Cl from 3.37 Å | 1 | 3.365 | 0.0000 | 0.0074 | 0.0545 | 3.365 to 3.365 | 0.0545 to 0.0545 |
| K–Ag from 3.65 Å | 1 | 3.645 | 0.0000 | 0.0071 | 0.0437 | 3.645 to 3.645 | 0.0437 to 0.0437 |
| K–Ag from 3.95 Å | 1 | 3.953 | 0.0000 | 0.0084 | 0.0594 | 3.953 to 3.953 | 0.0594 to 0.0594 |
| K–Ag from 4.28 Å | 1 | 4.275 | 0.0000 | 0.0082 | 0.0530 | 4.275 to 4.275 | 0.0530 to 0.0530 |
| Ag–Ag | 1 | 3.099 | 0.0000 | 0.0050 | 0.0349 | 3.099 to 3.099 | 0.0349 to 0.0349 |
| Ag–Hg from 2.97 Å | 1 | 2.973 | 0.0000 | 0.0047 | 0.0380 | 2.973 to 2.973 | 0.0380 to 0.0380 |
| Ag–Hg from 3.20 Å | 1 | 3.197 | 0.0000 | 0.0111 | 0.1299 | 3.197 to 3.197 | 0.1299 to 0.1299 |

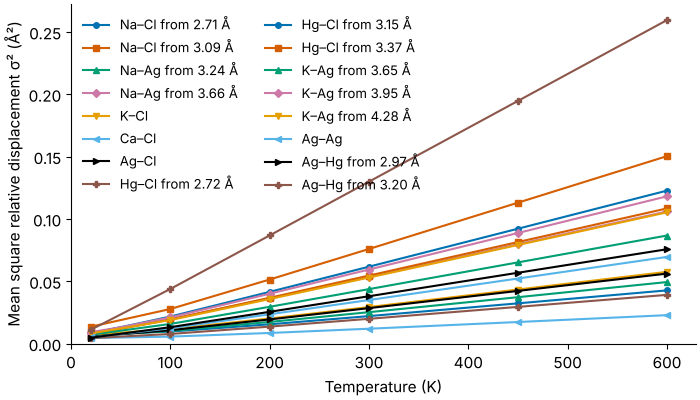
The mean σ² of each kind of near contact in S68. A stiff bond has a small value that rises slowly.

#### Pair distribution

Every pair within 13.5 Å adds a Gaussian of variance σ² at its distance. With ρᵢⱼ(r) the pairs of two elements per Å and per atom, each counted from both of its atoms, ρ the atoms per Å³ and w an element's weight, G(r) = Σ wᵢ·wⱼ·ρᵢⱼ(r)/(⟨w⟩²·r) − 4πr·ρ. Here ρ = 1/26.031. For X-rays w is taken as the atomic number, and for neutrons it is the natural element's scattering length in pymatgen's table. At 300 K, in 1/Å²:

| r (Å) | X-rays | neutrons |
| --- | --- | --- |
| 1.20 | −0.58 | −0.58 |
| 1.30 | −0.63 | −0.63 |
| 1.40 | −0.68 | −0.68 |
| 1.50 | −0.72 | −0.72 |
| 1.60 | −0.77 | −0.77 |
| 1.70 | −0.82 | −0.82 |
| 1.80 | −0.87 | −0.87 |
| 1.90 | −0.92 | −0.92 |
| 2.00 | −0.96 | −0.97 |
| 2.10 | −1.01 | −1.01 |
| 2.20 | −1.05 | −1.06 |
| 2.30 | −1.05 | −1.08 |
| 2.40 | −0.92 | −1.03 |
| 2.50 | −0.37 | −0.68 |
| 2.60 | 1.22 | 0.57 |
| 2.70 | 3.22 | 2.27 |
| 2.80 | 2.88 | 1.90 |
| 2.90 | 1.20 | 0.32 |
| 3.00 | 0.30 | −0.48 |
| 3.10 | −0.14 | −0.79 |
| 3.20 | −0.46 | −0.90 |
| 3.30 | −0.60 | −0.73 |
| 3.40 | −0.52 | −0.26 |
| 3.50 | −0.26 | 0.43 |
| 3.60 | 0.07 | 1.11 |
| 3.70 | 0.30 | 1.51 |
| 3.80 | 0.42 | 1.63 |
| 3.90 | 0.45 | 1.57 |
| 4.00 | 0.44 | 1.35 |
| 4.10 | 0.39 | 0.95 |
| 4.20 | 0.23 | 0.44 |
| 4.30 | −0.02 | −0.09 |
| 4.40 | −0.24 | −0.53 |
| 4.50 | −0.33 | −0.82 |
| 4.60 | −0.31 | −0.95 |
| 4.70 | −0.18 | −0.94 |
| 4.80 | 0.04 | −0.79 |
| 4.90 | 0.30 | −0.59 |
| 5.00 | 0.43 | −0.44 |
| 5.10 | 0.33 | −0.40 |
| 5.20 | 0.22 | −0.32 |
| 5.30 | 0.26 | −0.04 |
| 5.40 | 0.34 | 0.23 |
| 5.50 | 0.23 | 0.08 |
| 5.60 | −0.04 | −0.39 |
| 5.70 | −0.25 | −0.72 |
| 5.80 | −0.31 | −0.76 |
| 5.90 | −0.28 | −0.64 |
| 6.00 | −0.19 | −0.46 |
| 6.10 | −0.04 | −0.19 |
| 6.20 | 0.16 | 0.15 |
| 6.30 | 0.31 | 0.46 |
| 6.40 | 0.36 | 0.69 |
| 6.50 | 0.37 | 0.86 |
| 6.60 | 0.35 | 0.96 |
| 6.70 | 0.26 | 0.94 |
| 6.80 | 0.07 | 0.75 |
| 6.90 | −0.18 | 0.45 |
| 7.00 | −0.37 | 0.14 |
| 7.10 | −0.41 | −0.03 |
| 7.20 | −0.24 | 0.00 |
| 7.30 | 0.13 | 0.22 |
| 7.40 | 0.57 | 0.52 |
| 7.50 | 0.89 | 0.70 |
| 7.60 | 0.95 | 0.61 |
| 7.70 | 0.75 | 0.29 |
| 7.80 | 0.46 | −0.09 |
| 7.90 | 0.23 | −0.35 |
| 8.00 | 0.10 | −0.46 |

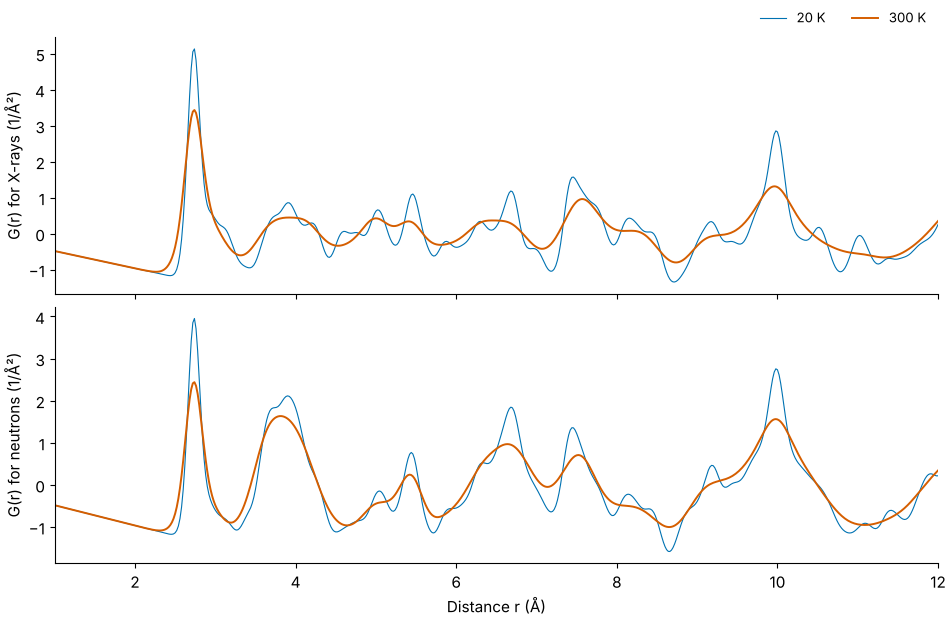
The reduced pair distribution function of S68 at 20 and 300 K, weighted for X-rays and for neutrons. The peaks' widths come from harmonic vibration alone, with no instrument's blur.

#### Kinetic energies and isotopes

An atom's kinetic energy K is half of its share of every mode's energy, and its mean force constant is its mass times its mean square angular frequency. K exceeds the classical 3kT/2 by an amount that, when hot, goes as the force constant over the mass, so among one element's sites the stiffest draws the heavy isotopes most. Modes too soft to count elsewhere are given their classical energy here. For a nominal isotope one unit heavier than the element's mean mass m, whether or not it has one, ln β = (K/kT − 3/2)/(m + 1), to first order in the mass. For the first site below at 300 K that is (40.833/25.852 − 1.5)/(22.99 + 1) = 3.31×10⁻³. Between two phases at equilibrium the difference of their 1000 ln β is the vibrational part of the fractionation, per thousand. In the heaviest elements the nucleus's size matters more.

| Element | Atoms | Nearest neighbour (Å) | K at 20 K (meV) | K at 300 K | K at 600 K | Force constant (N/m) | 1000 ln β at 300 K | At 600 K |
| --- | --- | --- | --- | --- | --- | --- | --- | --- |
| Na | 1 | 2.706 | 14.828 | 40.833 | 78.594 | 38 | 3.31 | 0.84 |
| Na | 1 | 2.711 | 14.323 | 40.762 | 78.559 | 37 | 3.20 | 0.81 |
| Cl | 1 | 2.724 | 12.847 | 40.404 | 78.376 | 46 | 1.73 | 0.44 |
| Cl | 1 | 2.623 | 12.450 | 40.323 | 78.336 | 44 | 1.64 | 0.41 |
| Cl | 1 | 2.690 | 14.143 | 40.704 | 78.529 | 55 | 2.04 | 0.52 |
| Cl | 1 | 2.700 | 14.118 | 40.707 | 78.531 | 55 | 2.05 | 0.52 |
| Cl | 1 | 2.735 | 13.901 | 40.752 | 78.556 | 56 | 2.10 | 0.53 |
| Cl | 1 | 2.749 | 13.738 | 40.688 | 78.522 | 55 | 2.03 | 0.51 |
| Cl | 1 | 2.731 | 13.321 | 40.663 | 78.511 | 54 | 2.00 | 0.51 |
| Cl | 1 | 2.743 | 13.279 | 40.671 | 78.515 | 54 | 2.01 | 0.51 |
| Cl | 1 | 2.663 | 13.282 | 40.700 | 78.531 | 55 | 2.04 | 0.52 |
| Cl | 1 | 2.687 | 13.835 | 40.777 | 78.569 | 57 | 2.12 | 0.54 |
| Cl | 1 | 2.617 | 12.413 | 40.271 | 78.308 | 42 | 1.58 | 0.40 |
| Cl | 1 | 2.660 | 13.810 | 40.600 | 78.476 | 52 | 1.93 | 0.49 |
| Cl | 1 | 2.705 | 13.991 | 40.865 | 78.614 | 60 | 2.21 | 0.56 |
| Cl | 1 | 2.710 | 13.827 | 40.814 | 78.588 | 58 | 2.16 | 0.55 |
| Cl | 1 | 2.749 | 13.677 | 40.597 | 78.475 | 52 | 1.93 | 0.49 |
| Cl | 1 | 2.678 | 14.294 | 40.854 | 78.608 | 59 | 2.20 | 0.56 |
| Cl | 1 | 2.708 | 14.096 | 40.898 | 78.632 | 61 | 2.25 | 0.57 |
| Cl | 1 | 2.713 | 13.918 | 40.838 | 78.600 | 59 | 2.19 | 0.55 |
| Cl | 1 | 2.726 | 13.911 | 40.759 | 78.560 | 57 | 2.10 | 0.53 |
| Cl | 1 | 2.742 | 13.668 | 40.674 | 78.515 | 54 | 2.01 | 0.51 |
| Cl | 1 | 2.735 | 13.311 | 40.665 | 78.512 | 54 | 2.00 | 0.51 |
| Cl | 1 | 2.726 | 13.363 | 40.709 | 78.535 | 55 | 2.05 | 0.52 |
| Cl | 1 | 2.704 | 13.948 | 40.739 | 78.549 | 56 | 2.08 | 0.53 |
| Cl | 1 | 2.710 | 13.586 | 40.654 | 78.506 | 54 | 1.99 | 0.50 |
| Cl | 1 | 2.684 | 14.261 | 40.770 | 78.563 | 57 | 2.11 | 0.53 |
| Cl | 1 | 2.706 | 14.150 | 40.730 | 78.543 | 56 | 2.07 | 0.52 |
| Cl | 1 | 2.722 | 13.547 | 40.625 | 78.490 | 53 | 1.96 | 0.50 |
| Cl | 1 | 2.705 | 14.128 | 40.767 | 78.563 | 57 | 2.11 | 0.53 |
| K | 1 | 2.975 | 10.825 | 39.941 | 78.142 | 36 | 1.12 | 0.28 |
| K | 1 | 2.945 | 11.671 | 40.135 | 78.240 | 43 | 1.31 | 0.33 |
| Ca | 1 | 2.689 | 15.311 | 41.169 | 78.769 | 77 | 2.25 | 0.57 |
| Ca | 1 | 2.678 | 17.832 | 41.890 | 79.138 | 101 | 2.93 | 0.75 |
| Ca | 1 | 2.704 | 17.379 | 41.718 | 79.050 | 95 | 2.77 | 0.70 |
| Ca | 1 | 2.710 | 17.236 | 41.681 | 79.031 | 94 | 2.73 | 0.69 |
| Ca | 1 | 2.705 | 17.085 | 41.627 | 79.002 | 92 | 2.68 | 0.68 |
| Ca | 1 | 2.663 | 17.832 | 41.906 | 79.147 | 102 | 2.95 | 0.75 |
| Ca | 1 | 2.687 | 17.355 | 41.718 | 79.049 | 95 | 2.77 | 0.70 |
| Ca | 1 | 2.727 | 15.766 | 41.223 | 78.796 | 79 | 2.30 | 0.58 |
| Ca | 1 | 2.708 | 17.100 | 41.633 | 79.006 | 93 | 2.69 | 0.68 |
| Ca | 1 | 2.713 | 17.154 | 41.655 | 79.017 | 93 | 2.71 | 0.69 |
| Ag | 1 | 2.623 | 6.153 | 39.211 | 77.774 | 37 | 0.15 | 0.04 |
| Ag | 1 | 2.702 | 6.247 | 39.179 | 77.757 | 34 | 0.14 | 0.04 |
| Ag | 1 | 2.617 | 6.478 | 39.262 | 77.799 | 42 | 0.17 | 0.04 |
| Hg | 1 | 2.724 | 4.676 | 39.006 | 77.671 | 37 | 0.04 | 0.01 |

### Limits

As a test, six supercells were drawn from the harmonic phonons' own distribution of displacements, with zero-point motion. This is the rms force that the harmonic constants miss in them, as a share of the whole, at the first of 100, 300 and 600 K where it passes 40%. The test's supercell is smaller than the phonons', and has harmonic constants of its own. A large share need not shift an element's mean frequency much.

| T (K) | All atoms of S68 | Na | Cl | K | Ca | Ag | Hg |
| --- | --- | --- | --- | --- | --- | --- | --- |
| 100 | 24% | 29% | 23% | 24% | 21% | 42% | 45% |
| 300 | 46% | 52% | 40% | 40% | 36% | 73% | 83% |

The motion is harmonic, so the peaks are symmetric. These values have no error bar of their own. For these phonons DFT's structure of S68 was relaxed afresh in the learned potential, which changed it by 0.4% in volume and up to 0.44 Å in an atom's place. The phonons are those of the result, which can differ from the search's structure too. The potential has no spins, so magnetic order, its heat capacity and its coupling to the lattice are left out. In S68 46% of the rms force at 300 K isn't harmonic, so its values at that temperature and above are rough. For Hg in S68 45% of the rms force isn't harmonic at 100 K, so that element's motion is rough from there. No separate long-range electric term is added to the phonons, so the splitting of longitudinal from transverse optical modes is missing at Γ and rough near it. Neutrons are strongly absorbed by natural Hg, and that absorption is left out.

Relaxed in the learned potential, S68 has the same structure as S56, with no atom over 0.01 Å from its counterpart. So these values are that one structure's, and can't tell those polymorphs apart.

## Carrier masses of K2Na2Ca10Ag3HgCl28 (S68)

The bands are VASP's, in r²SCAN, with a Hubbard U where the polymorph has one.

The values are those of state S68, which stands for the polymorph.

### The bands

The cell, in Å, is the one relaxed in r²SCAN+rVV10, with 46 atoms. Tensors below are in its Cartesian frame, directions in square brackets are the nearest short multiples of its vectors, within 8°, and k-points are fractions of its reciprocal vectors.

```
    6.7089     0.0000     0.0000
   -0.0069     7.4163     0.0000
   -0.1814    -0.0663    23.9743
```

The density was found in r²SCAN without spin–orbit coupling, in VASP, with plane waves to 500 eV on a 4×4×2 mesh. rVV10, which serves the forces, is left out. No Hubbard term is added. No atom of the relaxed cell has over 0.4 μB. This run started from those small moments, and the cell ended with 1.0 μB. That state is kept at every temperature. That parts the two spins' edges by 1030 meV for holes and over 1.2 eV for electrons. Once heat disorders the moments both spins would count alike, which can double a band's effective density of states and add up to (k/e) ln 2 to the size of its Seebeck coefficient.

VASP printed these iterations, with the energy, its change and the residuals:

```
       N       E                     dE             d eps       ncg     rms          rms(c)
DAV:   1     0.589712238921E+04    0.58971E+04   -0.17942E+05 22170   0.148E+03
DAV:   2     0.488007795447E+03   -0.54091E+04   -0.52258E+04 27990   0.728E+02
DAV:   3    -0.569397587107E+03   -0.10574E+04   -0.10243E+04 34890   0.328E+02
DAV:   4    -0.671941960984E+03   -0.10254E+03   -0.99210E+02 34275   0.125E+02
DAV:   5    -0.681931384867E+03   -0.99894E+01   -0.97437E+01 34770   0.336E+01
DAV:   6    -0.683452484534E+03   -0.15211E+01   -0.14839E+01 34620   0.106E+01    0.389E+01
DAV:   7    -0.531953283289E+03    0.15150E+03   -0.83834E+01 27945   0.352E+01    0.266E+01
DAV:   8    -0.525407602710E+03    0.65457E+01   -0.16315E+01 36570   0.135E+01    0.239E+01
DAV:   9    -0.522191214709E+03    0.32164E+01   -0.14777E+01 33015   0.125E+01    0.168E+01
DAV:  10    -0.522830216228E+03   -0.63900E+00   -0.52065E+00 35475   0.702E+00    0.579E+00
DAV:  11    -0.522569618699E+03    0.26060E+00   -0.12327E+00 35460   0.467E+00    0.245E+00
DAV:  12    -0.522562258596E+03    0.73601E-02   -0.20455E-01 34455   0.144E+00    0.128E+00
DAV:  13    -0.522555147703E+03    0.71109E-02   -0.20898E-02 34140   0.918E-01    0.655E-01
DAV:  14    -0.522548114123E+03    0.70336E-02   -0.14354E-02 32280   0.589E-01    0.311E-01
DAV:  15    -0.522544003568E+03    0.41106E-02   -0.79567E-03 32070   0.367E-01    0.227E-01
DAV:  16    -0.522541198197E+03    0.28054E-02   -0.48881E-03 33300   0.282E-01    0.158E-01
DAV:  17    -0.522539536979E+03    0.16612E-02   -0.25832E-03 32565   0.261E-01    0.104E-01
DAV:  18    -0.522538776011E+03    0.76097E-03   -0.19652E-03 31590   0.225E-01    0.543E-02
DAV:  19    -0.522538943125E+03   -0.16711E-03   -0.22909E-03 26970   0.109E-01    0.102E-01
DAV:  20    -0.522538939172E+03    0.39529E-05   -0.79906E-05 17415   0.482E-02
   1 F= -.52253894E+03 E0= -.52253894E+03  d E =-.268179E-13  mag=     0.9994
```

Transport needs the bands' slopes within a few kT of each edge, which a uniform mesh smooths over where a valley is narrow. So the levels were found on a 6×6×2 mesh. No band bends sharply enough near an edge to need a finer spacing there. The mesh has 40 distinct k-points. 4 valence and 1 conduction levels come within 1.2 eV of the edges, and BoltzTraP2 fitted each by a Fourier series that reaches 89 Å in real space. The density, the levels and the fit took 3657 s on 60 CPUs (AMD EPYC).

These are the levels in eV that VASP returned at those k-points, beginning with the nearest to either edge. V1 is the highest valence level and C1 the lowest conduction level.

| k | V3 | V2 | V1 | C1 |
| --- | --- | --- | --- | --- |
| (0.5, 0.5, 0) | 1.9887 | 2.0229 | 3.1114 | 3.6731 |
| (0.5, 0.5, 0.5) | 1.9887 | 2.0229 | 3.1114 | 3.6731 |
| (0, 0, 0) | 2.0542 | 2.0797 | 2.8887 | 3.4206 |
| (0, 0, 0.5) | 2.0542 | 2.0797 | 2.8891 | 3.4210 |
| (0.333, 0.5, 0) | 1.9922 | 2.0250 | 3.0978 | 3.6621 |
| (0.333, 0.5, 0.5) | 1.9922 | 2.0250 | 3.0977 | 3.6621 |
| (0.167, 0, 0) | 2.0469 | 2.0714 | 2.9056 | 3.4484 |
| (0.167, 0, 0.5) | 2.0469 | 2.0714 | 2.9058 | 3.4486 |
| (0.167, 0.5, 0) | 2.0000 | 2.0300 | 3.0677 | 3.6379 |
| (0.167, 0.5, 0.5) | 2.0000 | 2.0300 | 3.0677 | 3.6379 |
| (0.5, 0.333, 0) | 2.0023 | 2.0327 | 3.0634 | 3.6261 |
| (0.5, 0.333, 0.5) | 2.0023 | 2.0327 | 3.0634 | 3.6261 |
| (0, 0.167, 0) | 2.0531 | 2.0813 | 2.9300 | 3.4726 |
| (0, 0.167, 0.5) | 2.0531 | 2.0813 | 2.9302 | 3.4728 |
| (0.333, 0.333, 0) | 2.0154 | 2.0450 | 3.0543 | 3.6190 |
| (0.333, 0.333, 0.5) | 2.0153 | 2.0450 | 3.0543 | 3.6190 |
| (0.333, −0.333, 0) | 1.9988 | 2.0295 | 3.0524 | 3.6135 |
| (0.333, −0.333, 0.5) | 1.9988 | 2.0295 | 3.0524 | 3.6135 |
| (0, 0.5, 0) | 2.0044 | 2.0330 | 3.0512 | 3.6247 |
| (0, 0.5, 0.5) | 2.0044 | 2.0330 | 3.0512 | 3.6246 |
| (0.333, 0, 0) | 2.0379 | 2.0613 | 2.9207 | 3.4832 |
| (0.333, 0, 0.5) | 2.0379 | 2.0613 | 2.9208 | 3.4832 |
| (0.5, 0, 0) | 2.0355 | 2.0586 | 2.9201 | 3.4913 |
| (0.5, 0, 0.5) | 2.0355 | 2.0586 | 2.9201 | 3.4913 |
| (0.167, −0.167, 0) | 2.0367 | 2.0632 | 2.9429 | 3.4917 |
| (0.167, −0.167, 0.5) | 2.0367 | 2.0632 | 2.9430 | 3.4918 |
| (0.167, 0.167, 0) | 2.0505 | 2.0781 | 2.9499 | 3.5002 |
| (0.167, 0.167, 0.5) | 2.0504 | 2.0781 | 2.9500 | 3.5003 |
| (0.167, −0.333, 0) | 2.0118 | 2.0423 | 3.0284 | 3.5892 |
| (0.167, −0.333, 0.5) | 2.0117 | 2.0423 | 3.0284 | 3.5892 |
| (0.167, 0.333, 0) | 2.0275 | 2.0562 | 3.0267 | 3.5921 |
| (0.167, 0.333, 0.5) | 2.0275 | 2.0562 | 3.0267 | 3.5921 |
| (0, 0.333, 0) | 2.0274 | 2.0566 | 3.0114 | 3.5747 |
| (0, 0.333, 0.5) | 2.0274 | 2.0566 | 3.0114 | 3.5747 |
| (0.333, −0.167, 0) | 2.0231 | 2.0477 | 2.9599 | 3.5214 |
| (0.333, −0.167, 0.5) | 2.0231 | 2.0477 | 2.9599 | 3.5214 |
| (0.333, 0.167, 0) | 2.0365 | 2.0627 | 2.9698 | 3.5323 |
| (0.333, 0.167, 0.5) | 2.0365 | 2.0627 | 2.9698 | 3.5323 |
| (0.5, 0.167, 0) | 2.0253 | 2.0501 | 2.9678 | 3.5353 |
| (0.5, 0.167, 0.5) | 2.0253 | 2.0500 | 2.9678 | 3.5353 |

BoltzTraP2 returned 3.1113 eV for the valence band's top and 3.4206 eV for the conduction band's bottom. Their difference is a gap of 0.309 eV, against 0.321 eV in the run that relaxed the cell, which had rVV10 and other settings. The gap is left as it is, with no hybrid's correction.

A series can swing between its points, so 40 further k-points beside the edges were calculated and kept out of the fit:

| k | V1 calculated | V1 fitted | C1 calculated | C1 fitted |
| --- | --- | --- | --- | --- |
| (0.005, −0.012, −0.022) | 2.8889 | 2.8889 | 3.4209 | 3.4209 |
| (−0.026, −0.009, 0.056) | 2.8894 | 2.8895 | 3.4217 | 3.4217 |
| (−0.016, 0.032, −0.141) | 2.8905 | 2.8906 | 3.4230 | 3.4230 |
| (−0.068, 0.059, 0.114) | 2.8968 | 2.8971 | 3.4322 | 3.4324 |
| (0.005, −0.012, 0.478) | 2.8893 | 2.8893 | 3.4213 | 3.4213 |
| (−0.026, −0.009, −0.444) | 2.8898 | 2.8898 | 3.4221 | 3.4221 |
| (−0.016, 0.032, 0.359) | 2.8907 | 2.8908 | 3.4232 | 3.4233 |
| (−0.068, 0.059, −0.387) | 2.8971 | 2.8973 | 3.4324 | 3.4326 |
| (0.005, 0.155, −0.022) | 2.9249 | 2.9250 | 3.4663 | 3.4663 |
| (−0.026, 0.158, 0.056) | 2.9262 | 2.9262 | 3.4679 | 3.4679 |
| (−0.016, 0.199, −0.141) | 2.9450 | 2.9449 | 3.4913 | 3.4912 |
| (−0.068, 0.226, 0.114) | 2.9611 | 2.9609 | 3.5109 | 3.5108 |
| (0.171, −0.012, −0.022) | 2.9060 | 2.9060 | 3.4495 | 3.4494 |
| (0.14, −0.009, 0.056) | 2.9015 | 2.9016 | 3.4415 | 3.4416 |
| (0.15, 0.032, −0.141) | 2.9061 | 2.9060 | 3.4474 | 3.4474 |
| (0.099, 0.059, 0.114) | 2.9028 | 2.9028 | 3.4401 | 3.4402 |
| (0.171, −0.012, 0.478) | 2.9062 | 2.9062 | 3.4497 | 3.4496 |
| (0.14, −0.009, −0.444) | 2.9017 | 2.9018 | 3.4417 | 3.4418 |
| (0.15, 0.032, 0.359) | 2.9062 | 2.9061 | 3.4475 | 3.4475 |
| (0.099, 0.059, −0.387) | 2.9030 | 2.9030 | 3.4403 | 3.4404 |
| (0.171, 0.488, −0.022) | 3.0681 | 3.0681 | 3.6384 | 3.6384 |
| (0.14, 0.491, 0.056) | 3.0630 | 3.0631 | 3.6343 | 3.6343 |
| (0.15, −0.468, −0.141) | 3.0639 | 3.0640 | 3.6338 | 3.6337 |
| (0.099, −0.441, 0.114) | 3.0529 | 3.0529 | 3.6231 | 3.6231 |
| (0.338, 0.488, −0.022) | 3.0982 | 3.0982 | 3.6626 | 3.6626 |
| (0.307, 0.491, 0.056) | 3.0933 | 3.0934 | 3.6587 | 3.6587 |
| (0.317, −0.468, −0.141) | 3.0936 | 3.0937 | 3.6579 | 3.6578 |
| (0.265, −0.441, 0.114) | 3.0810 | 3.0810 | 3.6459 | 3.6459 |
| (0.338, 0.488, 0.478) | 3.0982 | 3.0981 | 3.6626 | 3.6626 |
| (0.307, 0.491, −0.444) | 3.0933 | 3.0933 | 3.6587 | 3.6587 |
| (0.317, −0.468, 0.359) | 3.0936 | 3.0936 | 3.6579 | 3.6578 |
| (0.265, −0.441, −0.387) | 3.0810 | 3.0809 | 3.6459 | 3.6459 |
| (−0.495, 0.488, −0.022) | 3.1111 | 3.1111 | 3.6728 | 3.6728 |
| (0.474, 0.491, 0.056) | 3.1109 | 3.1109 | 3.6727 | 3.6727 |
| (0.484, −0.468, −0.141) | 3.1094 | 3.1093 | 3.6710 | 3.6710 |
| (0.432, −0.441, 0.114) | 3.1026 | 3.1025 | 3.6643 | 3.6643 |
| (−0.495, 0.488, 0.478) | 3.1111 | 3.1111 | 3.6728 | 3.6728 |
| (0.474, 0.491, −0.444) | 3.1109 | 3.1109 | 3.6727 | 3.6727 |
| (0.484, −0.468, 0.359) | 3.1094 | 3.1093 | 3.6710 | 3.6710 |
| (0.432, −0.441, −0.387) | 3.1026 | 3.1025 | 3.6643 | 3.6643 |

Over all the bands, weighted by how near each level is to its edge, the root mean square miss is 0.1 meV. The series doesn't overshoot the calculated edges.

### Valleys and band edges

A valley is a minimum of a band's distance from the gap. Minima with a barrier of under 15 meV between them count as one valley, which is placed at a point of symmetry if it holds one, and its depth is that of its lowest point. These lie within 0.3 eV of their edge. Copies are those that symmetry makes, less any that are joined in that way, and more copies or bands hold more carriers at the same energy. Each band here holds one electron to a cell, since the two spins are counted apart.

| Carriers | k | Depth (eV) | Copies | Bands |
| --- | --- | --- | --- | --- |
| holes | (0.5, 0.5, 0.5) | 0.000 | 1 | 1 |
| electrons | (0, 0, 0) | 0.000 | 1 | 1 |

The highest valence band is 0.22 eV wide among the calculated points, and the lowest conduction band 0.25 eV.

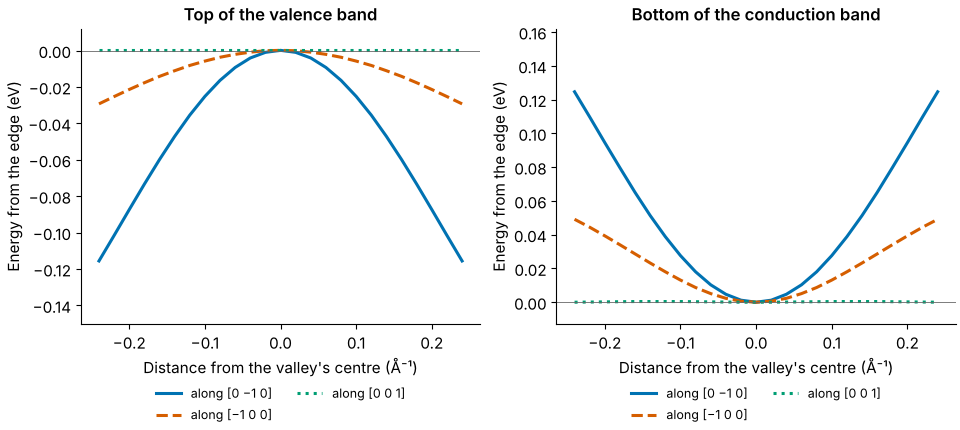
The interpolated bands of K2Na2Ca10Ag3HgCl28 (S68) near each edge, in r²SCAN, along the three principal axes of that side's conductivity. Thick lines are the band at the edge, and thin ones any of the next three that come into view. The two panels have their own scales.

The band at the holes' edge, in eV from that edge, through k = (0.5, 0.5, 0.5):

| Distance (Å⁻¹) | Along [0 −1 0] | Along [−1 0 0] | Along [0 0 1] |
| --- | --- | --- | --- |
| −0.24 | −0.1156 | −0.0293 | 0.0001 |
| −0.22 | −0.1016 | −0.0253 | 0.0001 |
| −0.20 | −0.0874 | −0.0214 | 0.0001 |
| −0.18 | −0.0734 | −0.0177 | 0.0001 |
| −0.16 | −0.0599 | −0.0142 | 0.0001 |
| −0.14 | −0.0472 | −0.0111 | 0.0001 |
| −0.12 | −0.0355 | −0.0082 | 0.0001 |
| −0.10 | −0.0252 | −0.0058 | 0.0001 |
| −0.08 | −0.0164 | −0.0037 | 0.0001 |
| −0.06 | −0.0093 | −0.0021 | 0.0001 |
| −0.04 | −0.0041 | −0.0009 | 0.0001 |
| −0.02 | −0.0010 | −0.0001 | 0.0001 |
| 0.00 | 0.0001 | 0.0001 | 0.0001 |
| 0.02 | −0.0010 | −0.0001 | 0.0001 |
| 0.04 | −0.0041 | −0.0009 | 0.0001 |
| 0.06 | −0.0093 | −0.0021 | 0.0001 |
| 0.08 | −0.0164 | −0.0037 | 0.0001 |
| 0.10 | −0.0252 | −0.0058 | 0.0001 |
| 0.12 | −0.0355 | −0.0082 | 0.0001 |
| 0.14 | −0.0472 | −0.0111 | 0.0001 |
| 0.16 | −0.0599 | −0.0142 | 0.0001 |
| 0.18 | −0.0734 | −0.0177 | 0.0001 |
| 0.20 | −0.0874 | −0.0214 | 0.0001 |
| 0.22 | −0.1016 | −0.0253 | 0.0001 |
| 0.24 | −0.1156 | −0.0293 | 0.0001 |

Its rise is its mean move away from the gap at ±0.04 Å⁻¹, and a parabola has m/mₑ = 3.81 eV Å² × k² over that rise. These masses are the fitted series' at this one point, and the next section's average over all the warm carriers.

| Along | Rise (meV) | Mass (mₑ) |
| --- | --- | --- |
| [0 −1 0] | 4.20 | 1.5 |
| [−1 0 0] | 1.00 | 6.1 |
| [0 0 1] | 0.00 | flat |

The band at the electrons' edge, in eV from that edge, through k = (0, 0, 0):

| Distance (Å⁻¹) | Along [0 −1 0] | Along [−1 0 0] | Along [0 0 1] |
| --- | --- | --- | --- |
| −0.24 | 0.1246 | 0.0491 | 0.0000 |
| −0.22 | 0.1097 | 0.0444 | 0.0001 |
| −0.20 | 0.0945 | 0.0393 | 0.0002 |
| −0.18 | 0.0796 | 0.0340 | 0.0003 |
| −0.16 | 0.0650 | 0.0286 | 0.0004 |
| −0.14 | 0.0513 | 0.0232 | 0.0004 |
| −0.12 | 0.0388 | 0.0180 | 0.0004 |
| −0.10 | 0.0276 | 0.0131 | 0.0004 |
| −0.08 | 0.0180 | 0.0087 | 0.0003 |
| −0.06 | 0.0103 | 0.0051 | 0.0002 |
| −0.04 | 0.0047 | 0.0023 | 0.0001 |
| −0.02 | 0.0012 | 0.0006 | 0.0000 |
| 0.00 | 0.0000 | 0.0000 | 0.0000 |
| 0.02 | 0.0012 | 0.0006 | 0.0000 |
| 0.04 | 0.0047 | 0.0023 | 0.0001 |
| 0.06 | 0.0103 | 0.0051 | 0.0002 |
| 0.08 | 0.0180 | 0.0087 | 0.0003 |
| 0.10 | 0.0276 | 0.0131 | 0.0004 |
| 0.12 | 0.0388 | 0.0180 | 0.0004 |
| 0.14 | 0.0513 | 0.0232 | 0.0004 |
| 0.16 | 0.0650 | 0.0286 | 0.0004 |
| 0.18 | 0.0796 | 0.0340 | 0.0003 |
| 0.20 | 0.0945 | 0.0393 | 0.0002 |
| 0.22 | 0.1097 | 0.0444 | 0.0001 |
| 0.24 | 0.1246 | 0.0491 | 0.0000 |

Its rises and masses are found in the same way.

| Along | Rise (meV) | Mass (mₑ) |
| --- | --- | --- |
| [0 −1 0] | 4.70 | 1.3 |
| [−1 0 0] | 2.30 | 2.7 |
| [0 0 1] | 0.10 | flat |

### Effective masses

The mass that counts for conduction averages over every valley and band that the carriers occupy. With one time τ between collisions, σ = ne²τ/m, so the calculated σ/τ and n give the tensor 1/m without any knowledge of τ.

For holes at 300 K, BoltzTraP2 returned these densities and conductivities, with σ/τ in 10¹⁶ S/(m s):

| Fermi level into the band (eV) | Holes per cm³ | xx | xy | xz | yy | yz | zz |
| --- | --- | --- | --- | --- | --- | --- | --- |
| −0.230 | 1.14×10¹⁶ | 0.0025 | 0.0000 | 0.0000 | 0.0174 | 0.0000 | 0.0000 |
| −0.210 | 2.46×10¹⁶ | 0.0054 | 0.0000 | 0.0000 | 0.0378 | 0.0000 | 0.0000 |
| −0.190 | 5.34×10¹⁶ | 0.0117 | −0.0001 | 0.0000 | 0.0818 | 0.0000 | 0.0000 |
| −0.170 | 1.16×10¹⁷ | 0.0254 | −0.0002 | 0.0000 | 0.1773 | 0.0000 | 0.0000 |
| −0.150 | 2.51×10¹⁷ | 0.0551 | −0.0005 | 0.0000 | 0.3841 | 0.0000 | 0.0000 |
| −0.130 | 5.42×10¹⁷ | 0.1191 | −0.0011 | 0.0000 | 0.8310 | 0.0000 | 0.0000 |
| −0.110 | 1.17×10¹⁸ | 0.2568 | −0.0023 | 0.0000 | 1.7942 | 0.0000 | 0.0000 |
| −0.090 | 2.52×10¹⁸ | 0.5504 | −0.0050 | 0.0000 | 3.8565 | 0.0000 | 0.0000 |
| −0.070 | 5.38×10¹⁸ | 1.1648 | −0.0111 | 0.0000 | 8.2112 | 0.0000 | 0.0000 |
| −0.050 | 1.13×10¹⁹ | 2.4025 | −0.0249 | 0.0000 | 17.1499 | 0.0000 | 0.0000 |
| −0.030 | 2.29×10¹⁹ | 4.7147 | −0.0576 | 0.0000 | 34.5278 | 0.0000 | 0.0000 |
| −0.010 | 4.41×10¹⁹ | 8.4877 | −0.1363 | 0.0000 | 65.2999 | 0.0000 | 0.0001 |
| +0.010 | 7.83×10¹⁹ | 13.4418 | −0.3195 | 0.0000 | 112.8440 | 0.0000 | 0.0001 |

Between those rows, the 2.3×10¹⁷ holes per cm³ of a net doping of 10¹⁷ have this σ/τ, in the same unit:

```
    0.050543    -0.000444     0.000000
   -0.000444     0.352493     0.000000
    0.000000     0.000000     0.000000
```

Dividing by ne²/mₑ = 0.6481, also in that unit, gives 1/m in 1/mₑ:

```
    0.07799    -0.00069     0.00000
   -0.00069     0.54390     0.00000
    0.00000     0.00000     0.00000
```

Its principal masses are 1.8 along [0 1 0], 13 along [1 0 0] and over 30 along [0 0 1]. The conductivity mass of grains side by side is their harmonic mean, 4.82 mₑ. The Fermi level lies 0.152 eV from the edge, inside the gap, where one parabolic band of free electrons would hold 6.95×10¹⁶ per cm³. The density-of-states mass is therefore (2.30×10¹⁷/6.95×10¹⁶)^(2/3) = 2.22 mₑ.

With four different tenths of the k-points left out of the fit, though never the two at the edges, the conductivity mass is 4.823, 4.826, 4.824 and 4.832. Its largest change, 0.0084 mₑ, is taken as the error from the sampling.

For electrons at 300 K, BoltzTraP2 returned these densities and conductivities, with σ/τ in 10¹⁶ S/(m s):

| Fermi level into the band (eV) | Electrons per cm³ | xx | xy | xz | yy | yz | zz |
| --- | --- | --- | --- | --- | --- | --- | --- |
| −0.219 | 1.17×10¹⁶ | 0.0052 | 0.0007 | 0.0000 | 0.0200 | 0.0000 | 0.0000 |
| −0.199 | 2.54×10¹⁶ | 0.0113 | 0.0015 | 0.0000 | 0.0434 | 0.0000 | 0.0000 |
| −0.179 | 5.51×10¹⁶ | 0.0246 | 0.0033 | 0.0000 | 0.0941 | 0.0000 | 0.0000 |
| −0.159 | 1.19×10¹⁷ | 0.0532 | 0.0072 | 0.0000 | 0.2040 | 0.0000 | 0.0000 |
| −0.139 | 2.58×10¹⁷ | 0.1151 | 0.0156 | 0.0000 | 0.4416 | 0.0000 | 0.0000 |
| −0.119 | 5.59×10¹⁷ | 0.2486 | 0.0337 | 0.0000 | 0.9548 | 0.0000 | 0.0000 |
| −0.099 | 1.21×10¹⁸ | 0.5347 | 0.0725 | 0.0000 | 2.0587 | 0.0000 | 0.0001 |
| −0.079 | 2.59×10¹⁸ | 1.1400 | 0.1547 | 0.0000 | 4.4117 | 0.0000 | 0.0001 |
| −0.059 | 5.49×10¹⁸ | 2.3861 | 0.3242 | 0.0000 | 9.3358 | 0.0000 | 0.0003 |
| −0.039 | 1.14×10¹⁹ | 4.8157 | 0.6554 | 0.0000 | 19.2714 | 0.0000 | 0.0005 |
| −0.019 | 2.27×10¹⁹ | 9.0925 | 1.2404 | 0.0000 | 38.0375 | 0.0000 | 0.0009 |
| +0.001 | 4.26×10¹⁹ | 15.4337 | 2.1067 | 0.0000 | 70.0080 | 0.0000 | 0.0013 |
| +0.021 | 7.38×10¹⁹ | 22.7252 | 3.0703 | 0.0000 | 117.7430 | 0.0000 | 0.0015 |

Between those rows, the 2.3×10¹⁷ electrons per cm³ of a net doping of 10¹⁷ have this σ/τ, in the same unit:

```
    0.102479     0.013898     0.000000
    0.013898     0.393119     0.000000
    0.000000     0.000000     0.000013
```

Dividing by ne²/mₑ = 0.6480, also in that unit, gives 1/m in 1/mₑ:

```
    0.15814     0.02145     0.00000
    0.02145     0.60663     0.00000
    0.00000     0.00000     0.00002
```

Its principal masses are 1.6 along [0 1 0], 6.4 along [1 0 0] and over 30 along [0 0 1]. The conductivity mass of grains side by side is their harmonic mean, 3.92 mₑ. The Fermi level lies 0.142 eV from the edge, inside the gap, where one parabolic band of free electrons would hold 1.02×10¹⁷ per cm³. The density-of-states mass is therefore (2.30×10¹⁷/1.02×10¹⁷)^(2/3) = 1.72 mₑ.

With four different tenths of the k-points left out of the fit, though never the two at the edges, the conductivity mass is 3.940, 3.923, 3.922 and 3.923. Its largest change, 0.018 mₑ, is taken as the error from the sampling. BoltzTraP2's four fits and sums, for both carriers, took 2 s on 4 CPUs (Intel Xeon).

Hotter carriers reach further from the edge, where a band is no longer a parabola and other valleys begin:

| Carriers | T (K) | Lightest | Middle | Heaviest | Conductivity mass | Density-of-states mass |
| --- | --- | --- | --- | --- | --- | --- |
| holes | 300 | 1.84 | 12.8 | over 30 | 4.82 | 2.22 |
| holes | 600 | 2.47 | 25.0 | over 30 | 6.75 | 1.83 |
| holes | 900 | 3.35 | over 30 | over 30 | 9.28 | 1.57 |
| electrons | 300 | 1.65 | 6.36 | over 30 | 3.92 | 1.72 |
| electrons | 600 | 2.17 | 13.7 | over 30 | 5.62 | 1.54 |
| electrons | 900 | 2.90 | 23.4 | over 30 | 7.73 | 1.38 |

### The undoped crystal

A band holds carriers as N = 2(m kT/2πħ²)^(3/2) levels at its edge would, with m the density-of-states mass above. Heat then excites nᵢ = √(N_c N_v) exp(−E_g/2kT) of each kind. The gap is 0.309 eV, as these bands have it, with no hybrid's correction, which may make nᵢ too high, and is kept at its value for atoms at rest.

| T (K) | N_c (per cm³) | N_v (per cm³) | E_g/2kT | nᵢ (per cm³) | Fermi level above the valence top (eV) |
| --- | --- | --- | --- | --- | --- |
| 300 | 5.66×10¹⁹ | 8.30×10¹⁹ | 5.98 | 1.73×10¹⁷ | 0.160 |
| 600 | 1.36×10²⁰ | 1.76×10²⁰ | 2.99 | 7.77×10¹⁸ | 0.161 |
| 900 | 2.11×10²⁰ | 2.57×10²⁰ | 1.99 | 3.17×10¹⁹ | 0.162 |

### Limits

A mass's error bar is its largest change when a tenth of the k-points is left out of the fit. That covers the sampling alone, and not the functional or the model. Heat excites so many carriers across this gap that a net doping of 10¹⁷ means 2.3×10¹⁷ holes or 2.3×10¹⁷ electrons per cm³ at 300 K, and the masses are for those. Any open shell's filling is the one in which the run settled, and wasn't compared with others. No Boltzmann mobility is given. Moments that heat has disordered would scatter the carriers and change their bands, which this calculation leaves out. Whether the crystal can be doped is a question for its defects.

## Thermoelectric transport in K2Na2Ca10Ag3HgCl28 (S68)

The bands are VASP's, in r²SCAN, with a Hubbard U where the polymorph has one.

The values are those of state S68, which stands for the polymorph. The bands, and any rates of scattering, are those of the calculation of the carriers.

### From the bands alone

The Seebeck coefficient S is the mean entropy that a carrier takes with it, over its charge. It depends on how the time between collisions changes with energy, and not on its size, so with few carriers, all of one kind, the bands nearly settle it. Rigid bands are filled to each doping. Two simple models show how much it hangs on the scattering: one time for all carriers, and a rate in proportion to the density of states, as sound waves give. σ/τ is the conductivity for each second of that one time. A mean S is tr(σS)/tr σ, in which each direction counts by its conductivity, so off-diagonal terms can put it outside the three entries shown. The second model's rate can turn the sign of S, which is that model's doing and no prediction. Where heat excites about as many carriers as the doping gives, electrons and holes cancel in S, which then hangs on the gap and on the ratio of their times.

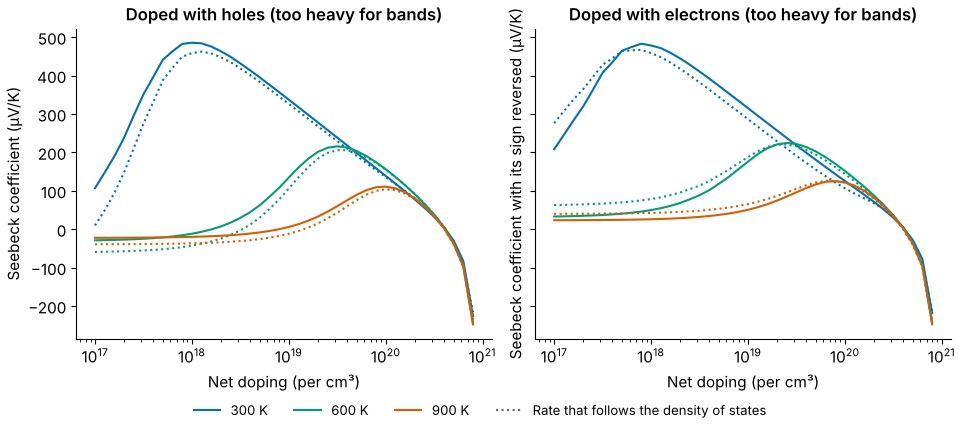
The Seebeck coefficient of K2Na2Ca10Ag3HgCl28 (S68) from its bands alone, for grains side by side. Solid lines give every carrier the same time between collisions, and dotted ones a rate of scattering in proportion to the density of states. Where the carriers are too heavy for bands, the values are only formal.

With holes, which are too heavy for band transport, so that these are formal values, BoltzTraP2's sums give the following, with S in μV/K:

| T (K) | Net doping per cm³ | Fermi level into the band (eV) | S xx | S yy | S zz | Mean S | Mean S in the second model | σ/τ (S/(m s)) |
| --- | --- | --- | --- | --- | --- | --- | --- | --- |
| 300 | 10¹⁷ | −0.152 | −53 | +138 | −505 | +107 | +10 | 2.31×10¹⁵ |
| 300 | 3×10¹⁷ | −0.139 | +202 | +365 | −458 | +342 | +263 | 2.79×10¹⁵ |
| 300 | 10¹⁸ | −0.113 | +421 | +495 | −98 | +485 | +458 | 6.23×10¹⁵ |
| 300 | 3×10¹⁸ | −0.085 | +392 | +441 | +249 | +435 | +422 | 1.76×10¹⁶ |
| 300 | 10¹⁹ | −0.053 | +296 | +343 | +247 | +337 | +326 | 5.79×10¹⁶ |
| 300 | 3×10¹⁹ | −0.022 | +200 | +248 | +164 | +243 | +233 | 1.70×10¹⁷ |
| 300 | 10²⁰ | +0.020 | +88 | +144 | +82 | +139 | +135 | 5.24×10¹⁷ |
| 300 | 3×10²⁰ | +0.082 | −19 | +41 | +193 | +37 | +43 | 1.19×10¹⁸ |
| 600 | 10¹⁷ | −0.161 | −90 | −21 | −232 | −29 | −59 | 7.02×10¹⁶ |
| 600 | 3×10¹⁷ | −0.160 | −87 | −17 | −232 | −25 | −56 | 7.01×10¹⁶ |
| 600 | 10¹⁸ | −0.158 | −76 | −3 | −232 | −12 | −43 | 7.01×10¹⁶ |
| 600 | 3×10¹⁸ | −0.151 | −45 | +35 | −230 | +26 | −6 | 7.03×10¹⁶ |
| 600 | 10¹⁹ | −0.129 | +57 | +143 | −197 | +135 | +106 | 7.93×10¹⁶ |
| 600 | 3×10¹⁹ | −0.084 | +161 | +221 | −15 | +215 | +205 | 1.38×10¹⁷ |
| 600 | 10²⁰ | −0.015 | +117 | +159 | +186 | +156 | +155 | 3.80×10¹⁷ |
| 600 | 3×10²⁰ | +0.075 | +13 | +46 | +161 | +44 | +45 | 8.39×10¹⁷ |
| 900 | 10¹⁷ | −0.162 | −58 | −19 | −116 | −23 | −39 | 2.03×10¹⁷ |
| 900 | 3×10¹⁷ | −0.162 | −58 | −18 | −116 | −22 | −39 | 2.02×10¹⁷ |
| 900 | 10¹⁸ | −0.161 | −56 | −16 | −116 | −20 | −37 | 2.02×10¹⁷ |
| 900 | 3×10¹⁸ | −0.158 | −52 | −10 | −115 | −14 | −31 | 2.02×10¹⁷ |
| 900 | 10¹⁹ | −0.149 | −37 | +10 | −110 | +6 | −12 | 2.02×10¹⁷ |
| 900 | 3×10¹⁹ | −0.123 | +6 | +61 | −82 | +56 | +39 | 2.14×10¹⁷ |
| 900 | 10²⁰ | −0.052 | +69 | +114 | +53 | +111 | +104 | 3.26×10¹⁷ |
| 900 | 3×10²⁰ | +0.063 | +17 | +42 | +109 | +40 | +39 | 6.22×10¹⁷ |

With four different tenths of the k-points left out of the fit, the mean S at 300 K and 10¹⁹ holes per cm³ is +337.1, +337.0, +337.0 and +337.2.

With electrons, which are too heavy for band transport, so that these are formal values, BoltzTraP2's sums give the following, with S in μV/K:

| T (K) | Net doping per cm³ | Fermi level into the band (eV) | S xx | S yy | S zz | Mean S | Mean S in the second model | σ/τ (S/(m s)) |
| --- | --- | --- | --- | --- | --- | --- | --- | --- |
| 300 | 10¹⁷ | −0.142 | −311 | −184 | −498 | −208 | −276 | 2.45×10¹⁵ |
| 300 | 3×10¹⁷ | −0.129 | −431 | −393 | −470 | −401 | −424 | 3.18×10¹⁵ |
| 300 | 10¹⁸ | −0.103 | −445 | −487 | −391 | −478 | −458 | 7.56×10¹⁵ |
| 300 | 3×10¹⁸ | −0.075 | −369 | −426 | −299 | −414 | −386 | 2.16×10¹⁶ |
| 300 | 10¹⁹ | −0.043 | −267 | −328 | −194 | −315 | −286 | 7.07×10¹⁶ |
| 300 | 3×10¹⁹ | −0.011 | −171 | −235 | −95 | −223 | −195 | 2.05×10¹⁷ |
| 300 | 10²⁰ | +0.033 | −62 | −137 | +20 | −125 | −107 | 6.08×10¹⁷ |
| 300 | 3×10²⁰ | +0.100 | +28 | −40 | +152 | −35 | −39 | 1.34×10¹⁸ |
| 600 | 10¹⁷ | −0.147 | −92 | −25 | −232 | −33 | −63 | 7.04×10¹⁶ |
| 600 | 3×10¹⁷ | −0.147 | −95 | −29 | −232 | −37 | −66 | 7.05×10¹⁶ |
| 600 | 10¹⁸ | −0.144 | −105 | −42 | −231 | −50 | −78 | 7.10×10¹⁶ |
| 600 | 3×10¹⁸ | −0.138 | −130 | −79 | −229 | −86 | −111 | 7.28×10¹⁶ |
| 600 | 10¹⁹ | −0.115 | −184 | −174 | −211 | −176 | −188 | 8.75×10¹⁶ |
| 600 | 3×10¹⁹ | −0.070 | −189 | −228 | −150 | −223 | −217 | 1.62×10¹⁷ |
| 600 | 10²⁰ | 0.000 | −104 | −158 | −42 | −152 | −144 | 4.48×10¹⁷ |
| 600 | 3×10²⁰ | +0.093 | −2 | −46 | +90 | −43 | −40 | 9.74×10¹⁷ |
| 900 | 10¹⁷ | −0.147 | −58 | −19 | −116 | −23 | −40 | 2.03×10¹⁷ |
| 900 | 3×10¹⁷ | −0.146 | −59 | −20 | −116 | −24 | −40 | 2.03×10¹⁷ |
| 900 | 10¹⁸ | −0.145 | −60 | −22 | −117 | −26 | −42 | 2.03×10¹⁷ |
| 900 | 3×10¹⁸ | −0.143 | −64 | −28 | −117 | −31 | −48 | 2.04×10¹⁷ |
| 900 | 10¹⁹ | −0.133 | −77 | −47 | −119 | −50 | −65 | 2.08×10¹⁷ |
| 900 | 3×10¹⁹ | −0.107 | −101 | −92 | −113 | −93 | −103 | 2.30×10¹⁷ |
| 900 | 10²⁰ | −0.035 | −98 | −124 | −61 | −122 | −121 | 3.78×10¹⁷ |
| 900 | 3×10²⁰ | +0.082 | −13 | −43 | +54 | −41 | −38 | 7.32×10¹⁷ |

With four different tenths of the k-points left out of the fit, the mean S at 300 K and 10¹⁹ electrons per cm³ is −315.6, −315.1, −315.2 and −315.1.

### Limits

The error bar on a Seebeck coefficient from the bands alone is its largest change when a tenth of the k-points is left out of the fit. That covers the sampling alone, and not the functional or the model. Heat excites so many carriers across this gap that a net doping of 10¹⁷ means 2.3×10¹⁷ holes or 2.3×10¹⁷ electrons per cm³ at 300 K, and the masses are for those. No Hubbard term is added. No atom of the relaxed cell has over 0.4 μB. This run started from those small moments, and the cell ended with 1.0 μB. That state is kept at every temperature. That parts the two spins' edges by 1030 meV for holes and over 1.2 eV for electrons. Once heat disorders the moments both spins would count alike, which can double a band's effective density of states and add up to (k/e) ln 2 to the size of its Seebeck coefficient. Any open shell's filling is the one in which the run settled, and wasn't compared with others. No power factor is given. Moments that heat has disordered would scatter the carriers and change their bands, which this calculation leaves out. The holes are so heavy that they may hop, and the Seebeck coefficient of a band then doesn't apply. The electrons are so heavy that they may hop, and the Seebeck coefficient of a band then doesn't apply. The bands are taken as rigid, and as they are at 0 K. Whether the crystal can be doped so far, or survives these temperatures, isn't decided here.
